# Simulated properties of FrMnCl3, polymorph S5

The nominal charges in FrMnCl3 are Fr +1, Mn +2 and Cl -1. A structure search gave the polymorphs and their orderings their names. “The learned potential” is the interatomic potential of that search. PET-MAD and PET-OMat are open learned potentials, and are named wherever they're used. Our DFT code, like VASP, is a plane-wave DFT code. r²SCAN+EpsX is a hybrid whose share of exact exchange is set by the crystal's calculated ε∞. These logs supplement a report on the compound, whose other calculations supply the inputs that aren't derived here.

S5, an ordered state, as partly relaxed in r²SCAN+rVV10 with no U, in fractional coordinates:
P1; a 7.310, b 9.571, c 9.576, α 80.5, β 67.6, γ 67.6
Fr 0.050 0.973 0.927
Fr 0.052 0.474 0.426
Fr 0.383 0.890 0.343
Fr 0.384 0.390 0.842
Mn 0.718 0.431 0.134
Mn 0.715 0.932 0.635
Mn 0.716 0.182 0.385
Mn 0.719 0.682 0.884
Cl 0.400 0.132 0.587
Cl 0.878 0.635 0.087
Cl 0.877 0.898 0.351
Cl 0.875 0.398 0.851
Cl 0.871 0.137 0.591
Cl 0.403 0.638 0.088
Cl 0.556 0.230 0.181
Cl 0.033 0.726 0.681
Cl 0.033 0.228 0.179
Cl 0.558 0.728 0.681
Cl 0.561 0.965 0.918
Cl 0.557 0.465 0.418
Fr has 12 Cl at 3.62–3.82 Å; Mn has 6 Cl at 2.51–2.55 Å.
By those neighbours, the Fr polyhedra share corners and faces with one another and form a three-dimensional network; the Mn polyhedra share faces with one another and form chains. All the bonds between cations and anions together form a three-dimensional network.

A calculation below may use another cell or other axes, or relax the structure again.

## Magnetism of FrMnCl3, polymorph S5

These runs look for the magnetic ground state. They fix a Hubbard U, try several fillings of the open shells, and go on to compare spin orders where there are any to compare.

Starting structure, polymorph S5, from a relaxation in r²SCAN+rVV10 that didn't meet its tolerances
atoms  volume (Å³ an atom)
20     28.627

Our DFT code, linear response in r²SCAN+U, polymorph S5, in a first state, with U in = Mn 4.0 eV, cell repeated 1×1×1
Crystal: 20 atoms, lattice volume = 572.550 Å³
Mn (atom 12 and its equivalents): n₀ = 5.2187, χ₀ = -0.0499 eV⁻¹, χ = -0.0439 eV⁻¹, U = 2.744 eV
Mn (atom 13 and its equivalents): n₀ = 5.2181, χ₀ = -0.0498 eV⁻¹, χ = -0.0438 eV⁻¹, U = 2.739 eV
Mn (atom 14 and its equivalents): n₀ = 5.2163, χ₀ = -0.0495 eV⁻¹, χ = -0.0437 eV⁻¹, U = 2.720 eV
Mn (atom 15 and its equivalents): n₀ = 5.2203, χ₀ = -0.0501 eV⁻¹, χ = -0.0440 eV⁻¹, U = 2.760 eV

Our DFT code, linear response in r²SCAN+U, polymorph S5, in the lowest state of the search below, with U in = Mn 2.74 eV, cell repeated 1×1×1
Crystal: 20 atoms, lattice volume = 572.550 Å³
Mn (atom 12 and its equivalents): n₀ = 5.2439, χ₀ = -0.0583 eV⁻¹, χ = -0.0499 eV⁻¹, U = 2.892 eV
Mn (atom 13 and its equivalents): n₀ = 5.2433, χ₀ = -0.0582 eV⁻¹, χ = -0.0498 eV⁻¹, U = 2.887 eV
Mn (atom 14 and its equivalents): n₀ = 5.2414, χ₀ = -0.0580 eV⁻¹, χ = -0.0497 eV⁻¹, U = 2.870 eV
Mn (atom 15 and its equivalents): n₀ = 5.2456, χ₀ = -0.0585 eV⁻¹, χ = -0.0500 eV⁻¹, U = 2.907 eV

U by element, polymorph S5. The U used comes from the state before the last search, as the mean over that element's sites, and the last column is how far it moves when recalculated in that search's lowest state
element  U used (eV)  from             change (eV)
Mn       2.74         linear response  0.15

Occupation-matrix control in r²SCAN+U, polymorph S5, Mn with 5 electrons: 5 of 5 starts converged (the shell has 1 high-spin filling), and the lowest 5 are listed
start                        above lowest (eV an ion)  gap (eV)  moments (μB)
↑ z2 xz yz x2-y2 xy, ↓ none  0.0000                    3.95      Mn |m| 4.49 to 4.50
↑ xz yz x2-y2 xy, ↓ xz       2.3729                    1.10      Mn |m| 2.79 to 2.81
↑ xz yz x2-y2 xy, ↓ yz       2.3761                    1.08      Mn |m| 2.80 to 2.81
↑ xz yz xy, ↓ yz xy          3.4874                    2.37      Mn |m| 0.94 to 0.95
↑ xz yz xy, ↓ xz yz          3.4916                    2.37      Mn |m| 0.94 to 0.95

Our DFT code, U-ramping in r²SCAN+U, polymorph S5 (some columns)
ramp step   1: up U = 0.0000 eV  F+E_penalty+E_count = -87554.20913316 eV  (n_scf = 19, accepted)
ramp step   2: up U = 0.2500 eV  F+E_penalty+E_count = -87554.05409578 eV  (n_scf = 11, accepted)
ramp step   3: up U = 0.5000 eV  F+E_penalty+E_count = -87553.90209430 eV  (n_scf = 11, accepted)
ramp step   4: up U = 1.0000 eV  F+E_penalty+E_count = -87553.60697923 eV  (n_scf = 12, accepted)
ramp step   5: up U = 1.5000 eV  F+E_penalty+E_count = -87553.32335528 eV  (n_scf = 12, accepted)
ramp step   6: up U = 2.2500 eV  F+E_penalty+E_count = -87552.91854260 eV  (n_scf = 12, accepted)
ramp step   7: up U = 2.7400 eV  F+E_penalty+E_count = -87552.66684986 eV  (n_scf = 11, accepted)

The routes to the ground state at that U, polymorph S5. Each is named for its start, which the run is free to leave. The fillings tried have the nominal charge's count of electrons, or one within an electron of it. Where none of them beat the state that the search began with, an element's lowest filling is that state's
route                          E (eV)        gap (eV)  moments (μB)
lowest of all                  -87552.76748  4.977     Mn -4.48,-4.49,+4.49,+4.48
each element's lowest filling  -87552.66685  3.949     Mn +4.49,+4.49,+4.50,+4.49
Our code's search              -87552.76748  4.977     Mn -4.48,-4.49,+4.49,+4.48
U-ramping                      -87552.66685  3.95      Mn +4.49,+4.49,+4.50,+4.49

The state that goes on, after relaxation of the cell and atoms in r²SCAN+U+D4, polymorph S5
state      atoms  volume (Å³ an atom)  space group  E (eV)        gap (eV)  moments (μB)
filling 1  20     29.603               P6_3/mmc     -87554.47443  4.104     Mn +4.52,+4.52,+4.52,+4.52

The primitive cell to which the supercells and wavevectors below refer, and its spins, polymorph S5
a =  -7.3803  -0.0142  -0.0066  (Å; length 7.380)
b =   3.6927   0.1967  -8.9527  (Å; length 9.686)
c =  -3.6729  -8.9636  -0.0341  (Å; length 9.687)
element  fractional position   moment (μB)
Mn       0.2824 0.4317 0.8654  +4.52
Mn       0.2831 0.9321 0.3652  +4.52
Mn       0.2834 0.1820 0.6151  +4.52
Mn       0.2825 0.6817 0.1156  +4.52

Collinear spin orders in r²SCAN+U, polymorph S5: the lowest 10 of 10, each against parallel spins in its own supercell (rows of the matrix on the primitive cell)
supercell    spins         above parallel (meV a primitive cell)  gap (eV)
100/011/002  udduduud      -82.606                                4.96
100/011/003  uuddduududdu  -82.539                                4.96
100/010/001  uudd          -82.398                                4.98
100/010/001  udud          -42.905                                4.70
100/011/003  uuudududddud  -42.612                                4.68
100/011/002  uuudddud      -42.463                                4.68
100/011/002  udududdu      -42.404                                4.49
100/011/003  uuuuududdddd  -42.399                                4.67
100/011/002  uuuudddd      -42.142                                4.65
100/011/002  ududdudu      -1.285                                 4.17

The order that is called the lowest from here on, polymorph S5
udduduud in 100/011/002

Heisenberg fit, E = −Σ J s·s′ over pairs of unit spins within 8.0 Å, polymorph S5: 10 orders, rms energy 55.910 meV, rms miss of an order that is left out 0.355 meV
pair   distance (Å)  pairs a cell  J (meV)  error (meV)
Mn–Mn  3.14–3.14     4             -10.254  0.019
Mn–Mn  6.28–6.28     4             -0.132   0.015
Mn–Mn  7.37–7.39     12            -0.054   0.009

Our DFT code, HSE06, polymorph S5, the lowest order, run in supercell 100/011/002
Crystal: 40 atoms, lattice volume = 1184.101 Å³
Magnetization: 0.0000 μB (220.0000 up, 220.0000 down)
Absolute magnetization: 38.8891 μB (∫|ρ↑−ρ↓|, with the PAW one-centre terms)
E sigma→0 (E₀):  -174914.967155 eV

Our DFT code, HSE06, polymorph S5, a rival (uudd in 100/010/001), run in supercell 100/011/002
Crystal: 40 atoms, lattice volume = 1184.101 Å³
Magnetization: 0.0000 μB (220.0000 up, 220.0000 down)
Absolute magnetization: 38.8965 μB (∫|ρ↑−ρ↓|, with the PAW one-centre terms)
E sigma→0 (E₀):  -174914.966661 eV

That rival above the lowest order, polymorph S5. It is the closest among the orders that fit one supercell with the lowest, kept their moments before the hybrid and differ from it in the fitted pairs' alignments. The hybrid's difference is rounded to a hundredth of a meV
functional  meV a primitive cell
r²SCAN+U    0.208
HSE06       0.250
other orders that lie below that rival in r²SCAN+U and weren't run in HSE06: 1, the nearest within 0.067 meV of the lowest

The lowest order after its own relaxation in r²SCAN+U+D4, polymorph S5. A supercell has its own k-mesh, so this energy doesn't compare with the primitive cell's
state         atoms  volume (Å³ an atom)  space group  E (eV)         gap (eV)  moments (μB)
lowest order  40     29.519               P6_3/mmc     -175109.09054  4.953     Mn +4.51,-4.51,-4.51,+4.51,-4.51,+4.51,+4.51,-4.51



Our DFT code, the lowest of the runs with spin–orbit coupling, polymorph S5. Fully relativistic potentials give this energy a zero of its own
Magnetization: |M| = 0.0000 μB,  M = (+0.0000, -0.0000, +0.0000) μB
E sigma→0 (E₀):  -174407.479269 eV
--- Hubbard shell moments (per corrected site; Tr N in electrons; μ in μ_B) ---
  shell 0 (Mn): Tr N=5.2352  μ_S=(+0.0019, -3.3899, +3.3028)  μ_L=(+0.0000, -0.0017, +0.0017)  μ=(+0.0019, -3.3916, +3.3045)
  shell 1 (Mn): Tr N=5.2352  μ_S=(-0.0019, +3.3899, -3.3028)  μ_L=(-0.0000, +0.0017, -0.0017)  μ=(-0.0019, +3.3917, -3.3045)
  shell 2 (Mn): Tr N=5.2352  μ_S=(-0.0019, +3.3899, -3.3028)  μ_L=(-0.0000, +0.0017, -0.0017)  μ=(-0.0019, +3.3917, -3.3045)
  shell 3 (Mn): Tr N=5.2352  μ_S=(+0.0019, -3.3899, +3.3028)  μ_L=(-0.0000, -0.0017, +0.0017)  μ=(+0.0019, -3.3917, +3.3045)
  shell 4 (Mn): Tr N=5.2352  μ_S=(-0.0019, +3.3899, -3.3028)  μ_L=(-0.0000, +0.0017, -0.0017)  μ=(-0.0019, +3.3916, -3.3045)
  (the other shells' lines are left out)

Our DFT code, high-frequency dielectric tensor by linear response in HSE06, polymorph S5, and the hybrid's share of exact exchange
  2.789   -0.000   -0.000
 -0.000    2.882    0.077
 -0.000    0.077    2.885
3 / trace = 3 / 8.557 = 0.351
Our DFT code warned that the k-mesh looks too coarse for this response.

On the structure relaxed in r2SCAN+EpsX+D4, polymorph S5 (40 atoms, P6_3/mmc, 28.896 Å³ an atom). The gaps are between the points of a coarse k-mesh, and so are upper limits
method and order                E (eV)         gap (eV)  net moment (μB)  moments (μB)
r2SCAN+EpsX+D4, lowest order    -175070.12007  7.528     0.0              Mn +4.54,-4.54,-4.54,+4.54,-4.54,+4.54,+4.54,-4.54
r2SCAN+EpsX+D4, parallel spins  -175069.94765  6.884     40.0             Mn +4.55,+4.55,+4.55,+4.55,+4.55,+4.55,+4.55,+4.55
HSE06+D4, lowest order          -174924.22932  5.409     0.0              Mn +4.47,-4.47,-4.47,+4.47,-4.47,+4.47,+4.47,-4.47

The lowest order's own cell after that relaxation, and its moments over 0.3 μB, polymorph S5
a =  -7.3444  -0.0146  -0.0051  (Å; length 7.344)
b =   0.0207  -8.6614  -8.8782  (Å; length 12.403)
c =   0.0123  -9.0813   8.8615  (Å; length 12.688)
element  fractional position   moment (μB)
Mn       0.4995 0.6486 0.2167  +4.54
Mn       0.9996 0.6486 0.7166  -4.54
Mn       0.4997 0.3986 0.2166  -4.54
Mn       0.9996 0.3986 0.7168  +4.54
Mn       0.9995 0.1486 0.7167  -4.54
Mn       0.4996 0.1486 0.2166  +4.54
Mn       0.9997 0.8986 0.7166  +4.54
Mn       0.4996 0.8986 0.2168  -4.54

### Limits

An order is the lowest only among the collinear ones that were tried, and on the one state of the open shells that they started from. Any temperature is for classical spins with fitted couplings. For an open f shell that isn't half filled, those leave out the shell's large anisotropy, and the temperature is no prediction.

## Charges and bonding of FrMnCl3 in polymorph S5

It is one ordered structure, in space group P1.

Bader's analysis divides space at the surfaces across which the electron density has no gradient, so that each nucleus has a basin. The basins were found in the density of all electrons, rebuilt from the projector-augmented waves, with the weights of Yu and Trinkle in critic2. The smooth valence density was then added up in them, since a grid can't resolve the cusps at the nuclei.

The cell has 20 atoms, and these vectors in Å, which fix the axes x, y and z and all fractional coordinates: a₁ = (7.3102, 0.0132, 0.0096); a₂ = (3.6371, 8.8586, 0.0118); a₃ = (3.6564, -0.2042, 8.8526). The density is that of r²SCAN+rVV10 in VASP at 600 eV, on a 4×3×3 mesh of k-points, and is tabulated on a grid of 128×160×160 points. A Hubbard U − J of 1.6 eV on the d shell of Mn is added, as calculated in VASP for this composition, chosen within the range tried to match HSE06's moment, and the structure is kept as it was relaxed, without a U and with the relaxation's own spins. The spins are in the lowest collinear order that was found for a cell of 20 atoms, with opposed sublattices.

```
       N       E                     dE             d eps       ncg     rms          rms(c)
DAV:   1     0.298390802189E+04    0.29839E+04   -0.80175E+04  9280   0.187E+03
DAV:   2     0.231953040278E+03   -0.27520E+04   -0.26693E+04 14960   0.103E+03
DAV:   3    -0.363738560262E+03   -0.59569E+03   -0.56127E+03 16316   0.527E+02
DAV:   4    -0.460437009435E+03   -0.96698E+02   -0.94340E+02 16360   0.274E+02
DAV:   5    -0.471459179694E+03   -0.11022E+02   -0.10814E+02 16304   0.121E+02
DAV:   6    -0.473332148322E+03   -0.18730E+01   -0.18436E+01 16112   0.363E+01    0.257E+01
DAV:   7    -0.419723391460E+03    0.53609E+02   -0.55087E+01 14968   0.870E+01    0.101E+01
DAV:   8    -0.418937697507E+03    0.78569E+00   -0.10530E+01 16048   0.353E+01    0.715E+00
DAV:   9    -0.418601027463E+03    0.33667E+00   -0.38541E+00 15248   0.264E+01    0.452E+00
DAV:  10    -0.418650879169E+03   -0.49852E-01   -0.98694E-01 14484   0.738E+00    0.275E+00
DAV:  11    -0.418707602152E+03   -0.56723E-01   -0.37683E-01 11928   0.151E+01    0.966E-01
DAV:  12    -0.418703499024E+03    0.41031E-02   -0.79643E-02 14788   0.533E+00    0.568E-01
DAV:  13    -0.418705516239E+03   -0.20172E-02   -0.25390E-02 16128   0.170E+00    0.316E-01
DAV:  14    -0.418706114841E+03   -0.59860E-03   -0.40199E-03 15736   0.658E-01    0.188E-01
DAV:  15    -0.418705949683E+03    0.16516E-03   -0.22215E-03 15440   0.709E-01    0.110E-01
DAV:  16    -0.418705937355E+03    0.12328E-04   -0.68110E-04 15260   0.238E-01    0.634E-02
DAV:  17    -0.418705682153E+03    0.25520E-03   -0.20401E-04 15008   0.210E-01    0.280E-02
DAV:  18    -0.418705679344E+03    0.28089E-05   -0.24925E-05  8052   0.671E-02
   1 F= -.41870568E+03 E0= -.41870568E+03  d E =-.184273E-26  mag=     0.0000
```

This is critic2's table, with the atoms in order of atomic number. Volumes are in bohr³, each of 0.14818 Å³. The last column has the valence electrons in each basin, and the columns cp, ncp and mult, which label the sites, aren't used. Nor are Pop and Lap, the sums of the whole density and its Laplacian, which the cusps spoil.

```
* Integrated atomic properties
# Integrable properties 1 to 4
# Id   cp   ncp   Name  Z   mult     Volume            Pop             Lap          electrons
  1    1    1      Cl   17  --   2.05255918E+02  1.90794794E+01 -1.00782094E+00  7.77174390E+00
  2    2    2      Cl   17  --   2.05402586E+02  1.77672379E+01  2.69620202E-01  7.77312439E+00
  3    3    3      Cl   17  --   2.05349964E+02  1.76069897E+01 -1.44506076E+01  7.77108260E+00
  4    4    4      Cl   17  --   2.04919751E+02  1.77449226E+01 -1.32375703E+01  7.77159935E+00
  5    5    5      Cl   17  --   2.05322755E+02  1.76974340E+01  7.81211761E-01  7.77165741E+00
  6    6    6      Cl   17  --   2.04669468E+02  1.85148302E+01  9.32956272E-02  7.77231440E+00
  7    7    7      Cl   17  --   2.05175474E+02  1.76966056E+01 -2.50390365E-01  7.77194617E+00
  8    8    8      Cl   17  --   2.04830389E+02  1.88404850E+01 -3.02817245E+00  7.77250595E+00
  9    9    9      Cl   17  --   2.05281040E+02  1.74716429E+01  4.95632996E-01  7.77177950E+00
  10   10   10     Cl   17  --   2.05433388E+02  1.75985864E+01  3.03615224E+00  7.77258294E+00
  11   11   11     Cl   17  --   2.04922785E+02  1.79232586E+01 -8.10284654E+00  7.77149345E+00
  12   12   12     Cl   17  --   2.05165046E+02  1.75892621E+01 -1.31559248E+01  7.77077397E+00
  13   13   13     Mn   25  --   7.33228511E+01  2.32518465E+01 -2.27644527E-01  1.35763150E+01
  14   14   14     Mn   25  --   7.34551809E+01  2.30649515E+01  1.15807754E-01  1.35763311E+01
  15   15   15     Mn   25  --   7.38537976E+01  2.31678153E+01 -3.05062759E-01  1.35761498E+01
  16   16   16     Mn   25  --   7.29840784E+01  2.31630551E+01 -2.35113869E-01  1.35763332E+01
  17   17   17     Fr   87  --   2.76888083E+02  8.39726226E+01  8.27234485E+00  8.10805945E+00
  18   18   18     Fr   87  --   2.77326939E+02  8.40882882E+01  1.31784769E+01  8.10806956E+00
  19   19   19     Fr   87  --   2.77373230E+02  8.32566416E+01  1.45733603E+01  8.10801960E+00
  20   20   20     Fr   87  --   2.76824726E+02  8.32577526E+01  1.31852516E+01  8.10811848E+00
------------------------------------------------------------------------------------------------
  Sum                            3.86375745E+03  6.42753708E+02 -2.35722553E-12  1.80000000E+02
```

critic2 took 11.0 s, reading the grids included, with 16 threads (AMD EPYC).

The basins hold 180.000 of the cell's 180 valence electrons, and fill 572.55 of its 572.55 Å³. An atom's charge is the valence count that the calculation gives it, less the electrons N in its basin. Its radius is that of a sphere of the basin's volume.

The moments are sums of VASP's spin density in soft-edged spheres round the atoms, as large as can be without overlapping (radii Mn 1.14 Å). They miss the spin between the spheres, so they can lie below VASP's projected moments.

| Site | Atoms | Fractional position | Valence | N | Charge (e) | Volume (Å³) | Radius (Å) | Moment in a sphere (μB) |
| --- | --- | --- | --- | --- | --- | --- | --- | --- |
| Fr1 | 1 | 0.023 0.927 0.027 | 9 | 8.108 | +0.892 | 41.03 | 2.14 | 0.00 |
| Fr2 | 1 | 0.525 0.426 0.526 | 9 | 8.108 | +0.892 | 41.10 | 2.14 | 0.00 |
| Fr3 | 1 | 0.272 0.343 0.110 | 9 | 8.108 | +0.892 | 41.10 | 2.14 | 0.00 |
| Fr4 | 1 | 0.774 0.842 0.610 | 9 | 8.108 | +0.892 | 41.02 | 2.14 | 0.00 |
| Mn1 | 1 | 0.149 0.134 0.569 | 15 | 13.576 | +1.424 | 10.87 | 1.37 | +4.46 |
| Mn2 | 1 | 0.648 0.635 0.068 | 15 | 13.576 | +1.424 | 10.88 | 1.37 | +4.46 |
| Mn3 | 1 | 0.898 0.385 0.818 | 15 | 13.576 | +1.424 | 10.94 | 1.38 | -4.47 |
| Mn4 | 1 | 0.400 0.884 0.318 | 15 | 13.576 | +1.424 | 10.82 | 1.37 | -4.46 |
| Cl1 | 1 | 0.532 0.587 0.868 | 7 | 7.772 | -0.772 | 30.42 | 1.94 | 0.00 |
| Cl2 | 1 | 0.513 0.087 0.365 | 7 | 7.773 | -0.773 | 30.44 | 1.94 | 0.00 |
| Cl3 | 1 | 0.776 0.351 0.102 | 7 | 7.771 | -0.771 | 30.43 | 1.94 | 0.00 |
| Cl4 | 1 | 0.273 0.851 0.602 | 7 | 7.772 | -0.772 | 30.37 | 1.94 | 0.00 |
| Cl5 | 1 | 0.008 0.591 0.863 | 7 | 7.772 | -0.772 | 30.43 | 1.94 | 0.00 |
| Cl6 | 1 | 0.041 0.088 0.362 | 7 | 7.772 | -0.772 | 30.33 | 1.93 | 0.00 |
| Cl7 | 1 | 0.786 0.181 0.770 | 7 | 7.772 | -0.772 | 30.40 | 1.94 | 0.00 |
| Cl8 | 1 | 0.759 0.681 0.274 | 7 | 7.772 | -0.772 | 30.35 | 1.94 | 0.00 |
| Cl9 | 1 | 0.261 0.179 0.772 | 7 | 7.772 | -0.772 | 30.42 | 1.94 | 0.00 |
| Cl10 | 1 | 0.286 0.681 0.272 | 7 | 7.773 | -0.773 | 30.44 | 1.94 | 0.00 |
| Cl11 | 1 | 0.526 0.918 0.035 | 7 | 7.771 | -0.771 | 30.37 | 1.94 | 0.00 |
| Cl12 | 1 | 0.022 0.418 0.535 | 7 | 7.771 | -0.771 | 30.40 | 1.94 | 0.00 |

For an error bar the charges were found again in r²SCAN+U with lighter settings: 500 eV, a 2×1×1 mesh, a grid of 108×144×144 points and no rVV10.

```
* Integrated atomic properties
# Integrable properties 1 to 4
# Id   cp   ncp   Name  Z   mult     Volume            Pop             Lap          electrons
  1    1    1      Cl   17  --   2.05202174E+02  1.75742513E+01  6.33651552E-01  7.77384513E+00
  2    2    2      Cl   17  --   2.05349937E+02  1.73557816E+01 -2.46668586E-01  7.77529958E+00
  3    3    3      Cl   17  --   2.05465040E+02  1.73385004E+01  7.87910158E+00  7.77416414E+00
  4    4    4      Cl   17  --   2.05040109E+02  1.74299468E+01  8.83810731E+00  7.77472389E+00
  5    5    5      Cl   17  --   2.05254605E+02  1.85498246E+01 -1.81717886E+00  7.77371875E+00
  6    6    6      Cl   17  --   2.04616753E+02  1.74867834E+01 -6.58001607E-02  7.77448955E+00
  7    7    7      Cl   17  --   2.05124242E+02  1.88996370E+01  6.22727078E-02  7.77407842E+00
  8    8    8      Cl   17  --   2.04770974E+02  1.77265126E+01  7.08155995E-01  7.77464732E+00
  9    9    9      Cl   17  --   2.05216281E+02  1.82415481E+01  1.11222340E-01  7.77388998E+00
  10   10   10     Cl   17  --   2.05381593E+02  1.88620132E+01 -1.15875686E+00  7.77476471E+00
  11   11   11     Cl   17  --   2.05045150E+02  1.83112068E+01  6.40183119E+00  7.77469569E+00
  12   12   12     Cl   17  --   2.05283876E+02  1.76359921E+01  1.31287333E+01  7.77392643E+00
  13   13   13     Mn   25  --   7.31367059E+01  2.37686799E+01 -1.49390585E+00  1.35700828E+01
  14   14   14     Mn   25  --   7.32758787E+01  2.31725244E+01 -3.63582471E-01  1.35702124E+01
  15   15   15     Mn   25  --   7.36824927E+01  2.32294386E+01 -3.35598851E-01  1.35701976E+01
  16   16   16     Mn   25  --   7.28013852E+01  2.30465094E+01 -2.49437548E-01  1.35702350E+01
  17   17   17     Fr   87  --   2.77059673E+02  8.05746488E+01 -5.48595544E+00  8.10674273E+00
  18   18   18     Fr   87  --   2.77505122E+02  8.36777841E+01 -1.17013949E+01  8.10677621E+00
  19   19   19     Fr   87  --   2.77545712E+02  8.03135488E+01 -6.86879690E+00  8.10671840E+00
  20   20   20     Fr   87  --   2.76999748E+02  8.11185000E+01 -7.97599952E+00  8.10679295E+00
------------------------------------------------------------------------------------------------
  Sum                            3.86375745E+03  6.34313632E+02 -2.98587821E-11  1.80000002E+02
```

critic2 took 6.2 s, reading the grids included, with 16 threads (AMD EPYC).

Then they were found with those settings in the hybrid HSE06, with no U.

```
       N       E                     dE             d eps       ncg     rms          rms(c)
DAV:   1    -0.127122503591E+03   -0.12712E+03   -0.26329E+00  1368   0.143E+01    0.541E+00
DAV:   2    -0.127150887780E+03   -0.28384E-01   -0.22268E-01  1720   0.400E+00    0.533E+00
DAV:   3    -0.127152334284E+03   -0.14465E-02   -0.25066E-02  1656   0.190E+00    0.424E+00
DAV:   4    -0.127152214280E+03    0.12000E-03   -0.48989E-03   848   0.658E-01    0.319E+00
DAV:   5    -0.127152006425E+03    0.20785E-03   -0.26039E-03  1024   0.327E-01    0.238E+00
DAV:   6    -0.127151837129E+03    0.16930E-03   -0.61340E-04   808   0.325E-01    0.179E+00
DAV:   7    -0.127151756521E+03    0.80608E-04   -0.66070E-04   776   0.249E-01    0.134E+00
DAV:   8    -0.127151716762E+03    0.39759E-04   -0.25022E-04   688   0.272E-01    0.997E-01
DAV:   9    -0.127151708635E+03    0.81270E-05   -0.24826E-04   656   0.228E-01    0.744E-01
DAV:  10    -0.127151713847E+03   -0.52125E-05   -0.20379E-04   640   0.251E-01    0.552E-01
DAV:  11    -0.127151726062E+03   -0.12214E-04   -0.17992E-04   640   0.210E-01    0.410E-01
DAV:  12    -0.127151740348E+03   -0.14286E-04   -0.14950E-04   640   0.216E-01    0.302E-01
DAV:  13    -0.127151754345E+03   -0.13997E-04   -0.12675E-04   640   0.184E-01    0.223E-01
DAV:  14    -0.127151766775E+03   -0.12430E-04   -0.10389E-04   640   0.181E-01
   1 F= -.12715177E+03 E0= -.12715177E+03  d E =-.371554E-28  mag=     0.0000
```

```
* Integrated atomic properties
# Integrable properties 1 to 4
# Id   cp   ncp   Name  Z   mult     Volume            Pop             Lap          electrons
  1    1    1      Cl   17  --   2.05227721E+02  1.75727181E+01  6.28467089E-01  7.77237106E+00
  2    2    2      Cl   17  --   2.05378512E+02  1.73542839E+01 -2.46965912E-01  7.77391547E+00
  3    3    3      Cl   17  --   2.05484580E+02  1.73369390E+01  7.81308009E+00  7.77267483E+00
  4    4    4      Cl   17  --   2.05059119E+02  1.74283981E+01  8.72767878E+00  7.77327782E+00
  5    5    5      Cl   17  --   2.05278410E+02  1.85483234E+01 -1.87787638E+00  7.77227120E+00
  6    6    6      Cl   17  --   2.04639815E+02  1.74852077E+01 -1.81543940E-01  7.77302418E+00
  7    7    7      Cl   17  --   2.05149514E+02  1.88981170E+01  1.11108349E-01  7.77263245E+00
  8    8    8      Cl   17  --   2.04795414E+02  1.77249674E+01  6.27832581E-01  7.77319051E+00
  9    9    9      Cl   17  --   2.05240695E+02  1.82399997E+01 -5.11884665E-02  7.77240887E+00
  10   10   10     Cl   17  --   2.05408461E+02  1.88604991E+01 -1.12327357E+00  7.77335188E+00
  11   11   11     Cl   17  --   2.05062350E+02  1.83095835E+01  6.24539961E+00  7.77317074E+00
  12   12   12     Cl   17  --   2.05298487E+02  1.76343259E+01  1.29014267E+01  7.77233375E+00
  13   13   13     Mn   25  --   7.35503890E+01  2.37753330E+01 -1.21792250E+00  1.35765995E+01
  14   14   14     Mn   25  --   7.36859843E+01  2.31789976E+01 -2.26733581E-01  1.35765607E+01
  15   15   15     Mn   25  --   7.40856183E+01  2.32356637E+01 -2.58663278E-01  1.35762627E+01
  16   16   16     Mn   25  --   7.32169329E+01  2.30532961E+01 -2.32132208E-01  1.35768724E+01
  17   17   17     Fr   87  --   2.76579108E+02  8.05727968E+01 -5.38611478E+00  8.10476461E+00
  18   18   18     Fr   87  --   2.77027220E+02  8.36759117E+01 -1.15868643E+01  8.10477114E+00
  19   19   19     Fr   87  --   2.77067749E+02  8.03117209E+01 -6.80230451E+00  8.10470588E+00
  20   20   20     Fr   87  --   2.76521371E+02  8.11166563E+01 -7.86340976E+00  8.10484198E+00
------------------------------------------------------------------------------------------------
  Sum                            3.86375745E+03  6.34313739E+02  5.92947913E-12  1.80000002E+02
```

The error bar is the root of the sum of the squares of the two changes in each element's mean. It covers the settings and the choice between these two functionals, and not the choice of how to divide space.

| Element | First run (e) | Lighter settings (e) | HSE06 (e) | ± |
| --- | --- | --- | --- | --- |
| Fr | +0.892 | +0.893 | +0.895 | 0.002 |
| Mn | +1.424 | +1.430 | +1.423 | 0.009 |
| Cl | -0.772 | -0.774 | -0.773 | 0.003 |

Hirshfeld's rule divides space otherwise. It shares the density at each point among the atoms in proportion to their free, neutral densities, and usually gives smaller charges. Here it was applied to the smooth valence density of the first run.

```
* Integrated atomic properties
# Integrable properties 1 to 4
# Id   cp   ncp   Name  Z   mult     Volume            Pop             Lap          electrons
  1    1    1      Cl   17  --   1.55589123E+02  1.84630201E+01 -1.26173861E+00  7.16160230E+00
  2    2    2      Cl   17  --   1.55689469E+02  1.71521814E+01 -1.26089168E+00  7.16434820E+00
  3    3    3      Cl   17  --   1.55798203E+02  1.69928473E+01 -1.26455111E+00  7.16318923E+00
  4    4    4      Cl   17  --   1.55616154E+02  1.71316974E+01 -1.26112016E+00  7.16464100E+00
  5    5    5      Cl   17  --   1.55681337E+02  1.70814513E+01 -1.26097419E+00  7.16196659E+00
  6    6    6      Cl   17  --   1.55317012E+02  1.78992573E+01 -1.26075207E+00  7.16308590E+00
  7    7    7      Cl   17  --   1.55586058E+02  1.70808983E+01 -1.26252863E+00  7.16253009E+00
  8    8    8      Cl   17  --   1.55353891E+02  1.82245337E+01 -1.26071139E+00  7.16288893E+00
  9    9    9      Cl   17  --   1.55645191E+02  1.68554645E+01 -1.26036553E+00  7.16190955E+00
  10   10   10     Cl   17  --   1.55748929E+02  1.69835178E+01 -1.26042082E+00  7.16381658E+00
  11   11   11     Cl   17  --   1.55616672E+02  1.73099661E+01 -1.26111310E+00  7.16446612E+00
  12   12   12     Cl   17  --   1.55674173E+02  1.69745667E+01 -1.26293415E+00  7.16237105E+00
  13   13   13     Mn   25  --   1.41602023E+02  2.44537553E+01  1.95965606E+00  1.47623891E+01
  14   14   14     Mn   25  --   1.41815700E+02  2.42657187E+01  1.96000562E+00  1.47613247E+01
  15   15   15     Mn   25  --   1.42489358E+02  2.43650514E+01  1.95914829E+00  1.47578106E+01
  16   16   16     Mn   25  --   1.41021305E+02  2.43680615E+01  1.96211068E+00  1.47653311E+01
  17   17   17     Fr   87  --   3.57122433E+02  8.46170143E+01  1.82525527E+00  8.74935706E+00
  18   18   18     Fr   87  --   3.57641956E+02  8.47320617E+01  1.82316614E+00  8.74876082E+00
  19   19   19     Fr   87  --   3.57720116E+02  8.39004338E+01  1.82318773E+00  8.74872500E+00
  20   20   20     Fr   87  --   3.57028348E+02  8.39022091E+01  1.82557163E+00  8.74948644E+00
------------------------------------------------------------------------------------------------
  Sum                            3.86375745E+03  6.42753708E+02 -2.32410757E-10  1.80000000E+02
```

critic2 took 26.9 s, reading the grids included, with 16 threads (AMD EPYC).

| Element | Valence | Mean N | Hirshfeld charge (e) | Bader charge (e) |
| --- | --- | --- | --- | --- |
| Fr | 9 | 8.749 | +0.251 | +0.892 |
| Mn | 15 | 14.762 | +0.238 | +1.424 |
| Cl | 7 | 7.163 | -0.163 | -0.772 |

The nominal charges are oxidation states that were assumed with the composition, and not calculated, so they need not be this structure's. Against them the mean Bader charges are Fr +0.89 for +1 (89%), Mn +1.42 for +2 (71%) and Cl -0.77 for -1 (77%).

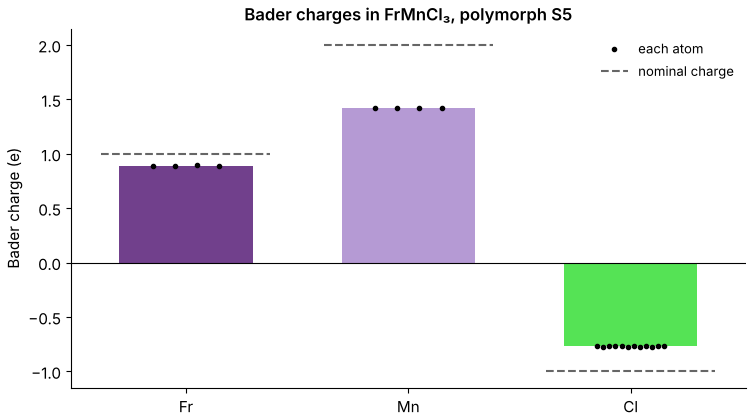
The Bader charge of each atom (dots) and each element's mean (bars), with the assumed nominal charges (dashed).

Neighbours are pairs with no third atom in the sphere that they span, and within 1.2 times either atom's nearest distance, with each distance scaled by the two covalent radii. A contact with under a fifth of the density of the densest one between the same elements is left out, as is one whose line dips twice. Along each pair's straight line the density of all electrons was interpolated, and its least value found. That lies close to the bond critical point of an unbent bond. It is low where closed shells touch, and higher where electrons are shared. Its place divides the distance into two radii.

| Pair | Distance (Å) | In the cell | Least density (e/Å³) | First radius (Å) | Second radius (Å) |
| --- | --- | --- | --- | --- | --- |
| Mn4–Cl8 | 2.510 | 1 | 0.313 | 1.13 | 1.38 |
| Mn1–Cl9 | 2.516 | 1 | 0.310 | 1.13 | 1.38 |
| Mn4–Cl6 | 2.517 | 1 | 0.309 | 1.13 | 1.38 |
| Mn2–Cl1 | 2.518 | 1 | 0.308 | 1.13 | 1.38 |
| Mn1–Cl7 | 2.522 | 1 | 0.306 | 1.13 | 1.39 |
| Mn2–Cl5 | 2.525 | 1 | 0.304 | 1.14 | 1.39 |
| Mn2–Cl10 | 2.526 | 1 | 0.303 | 1.14 | 1.39 |
| Mn4–Cl2 | 2.526 | 1 | 0.303 | 1.14 | 1.39 |
| Mn3–Cl12 | 2.528 | 1 | 0.302 | 1.14 | 1.39 |
| Mn1–Cl4 | 2.530 | 1 | 0.301 | 1.14 | 1.39 |
| Mn4–Cl11 | 2.530 | 1 | 0.301 | 1.14 | 1.39 |
| Mn1–Cl12 | 2.533 | 1 | 0.299 | 1.14 | 1.39 |
| Mn3–Cl3 | 2.533 | 1 | 0.299 | 1.14 | 1.39 |
| Mn2–Cl3 | 2.534 | 1 | 0.299 | 1.14 | 1.39 |
| Mn3–Cl5 | 2.534 | 1 | 0.299 | 1.14 | 1.39 |
| Mn4–Cl10 | 2.534 | 1 | 0.299 | 1.14 | 1.39 |
| Mn2–Cl11 | 2.535 | 1 | 0.298 | 1.14 | 1.39 |
| Mn4–Cl4 | 2.535 | 1 | 0.298 | 1.14 | 1.39 |
| Mn1–Cl6 | 2.538 | 1 | 0.296 | 1.14 | 1.40 |
| Mn1–Cl2 | 2.538 | 1 | 0.296 | 1.14 | 1.40 |
| Mn3–Cl7 | 2.538 | 1 | 0.296 | 1.14 | 1.40 |
| Mn3–Cl1 | 2.538 | 1 | 0.296 | 1.14 | 1.40 |
| Mn3–Cl9 | 2.543 | 1 | 0.293 | 1.14 | 1.40 |
| Mn2–Cl8 | 2.547 | 1 | 0.291 | 1.15 | 1.40 |
| Mn1–Mn3 | 3.090 | 1 | 0.108 | 1.54 | 1.54 |
| Mn2–Mn3 | 3.090 | 1 | 0.108 | 1.54 | 1.54 |
| Mn2–Mn4 | 3.095 | 1 | 0.107 | 1.55 | 1.55 |
| Mn1–Mn4 | 3.097 | 1 | 0.107 | 1.55 | 1.55 |
| Fr3–Cl1 | 3.621 | 1 | 0.065 | 1.88 | 1.74 |
| Fr4–Cl5 | 3.629 | 1 | 0.064 | 1.89 | 1.74 |
| Fr2–Cl7 | 3.633 | 1 | 0.063 | 1.89 | 1.74 |
| Fr3–Cl3 | 3.634 | 1 | 0.063 | 1.89 | 1.74 |
| Fr3–Cl6 | 3.635 | 1 | 0.063 | 1.89 | 1.74 |
| Fr1–Cl11 | 3.637 | 1 | 0.063 | 1.89 | 1.75 |
| Fr2–Cl12 | 3.637 | 1 | 0.063 | 1.89 | 1.75 |
| Fr2–Cl8 | 3.642 | 1 | 0.062 | 1.89 | 1.75 |
| Fr4–Cl2 | 3.643 | 1 | 0.062 | 1.89 | 1.75 |
| Fr1–Cl9 | 3.650 | 1 | 0.061 | 1.90 | 1.75 |
| Fr4–Cl4 | 3.656 | 1 | 0.060 | 1.90 | 1.75 |
| Fr1–Cl10 | 3.657 | 1 | 0.060 | 1.90 | 1.76 |
| Fr4–Cl4 | 3.657 | 1 | 0.060 | 1.90 | 1.76 |
| Fr2–Cl9 | 3.663 | 1 | 0.060 | 1.90 | 1.76 |
| Fr1–Cl8 | 3.665 | 1 | 0.059 | 1.91 | 1.76 |
| Fr2–Cl10 | 3.667 | 1 | 0.059 | 1.91 | 1.76 |
| Fr1–Cl7 | 3.675 | 1 | 0.058 | 1.91 | 1.76 |
| Fr4–Cl6 | 3.675 | 1 | 0.058 | 1.91 | 1.76 |
| Fr1–Cl11 | 3.676 | 1 | 0.058 | 1.91 | 1.76 |
| Fr2–Cl12 | 3.676 | 1 | 0.058 | 1.91 | 1.76 |
| Fr3–Cl3 | 3.679 | 1 | 0.058 | 1.91 | 1.77 |
| Fr3–Cl2 | 3.679 | 1 | 0.058 | 1.91 | 1.77 |
| Fr3–Cl5 | 3.682 | 1 | 0.058 | 1.91 | 1.77 |
| Fr4–Cl1 | 3.689 | 1 | 0.057 | 1.92 | 1.77 |
| Fr1–Cl2 | 3.793 | 1 | 0.044 | 1.97 | 1.82 |
| Fr1–Cl1 | 3.796 | 1 | 0.044 | 1.97 | 1.82 |
| Fr4–Cl8 | 3.798 | 1 | 0.044 | 1.97 | 1.82 |
| Fr4–Cl9 | 3.798 | 1 | 0.044 | 1.97 | 1.82 |
| Fr4–Cl7 | 3.799 | 1 | 0.044 | 1.98 | 1.82 |
| Fr1–Cl3 | 3.800 | 1 | 0.044 | 1.98 | 1.82 |
| Fr1–Cl6 | 3.800 | 1 | 0.044 | 1.98 | 1.82 |
| Fr3–Cl11 | 3.801 | 1 | 0.044 | 1.98 | 1.82 |
| Fr1–Cl4 | 3.803 | 1 | 0.044 | 1.98 | 1.83 |
| Fr2–Cl3 | 3.803 | 1 | 0.043 | 1.98 | 1.83 |
| Fr3–Cl12 | 3.803 | 1 | 0.043 | 1.98 | 1.83 |
| Fr4–Cl12 | 3.803 | 1 | 0.043 | 1.98 | 1.83 |
| Fr4–Cl10 | 3.803 | 1 | 0.043 | 1.98 | 1.83 |
| Fr1–Cl5 | 3.808 | 1 | 0.043 | 1.98 | 1.83 |
| Fr2–Cl2 | 3.808 | 1 | 0.043 | 1.98 | 1.83 |
| Fr4–Cl11 | 3.808 | 1 | 0.043 | 1.98 | 1.83 |
| Fr2–Cl4 | 3.809 | 1 | 0.043 | 1.98 | 1.83 |
| Fr3–Cl8 | 3.813 | 1 | 0.043 | 1.98 | 1.83 |
| Fr3–Cl10 | 3.814 | 1 | 0.043 | 1.98 | 1.83 |
| Fr2–Cl1 | 3.815 | 1 | 0.043 | 1.98 | 1.83 |
| Fr2–Cl5 | 3.817 | 1 | 0.042 | 1.98 | 1.83 |
| Fr3–Cl7 | 3.817 | 1 | 0.042 | 1.98 | 1.83 |
| Fr3–Cl9 | 3.818 | 1 | 0.042 | 1.99 | 1.83 |
| Fr2–Cl6 | 3.822 | 1 | 0.042 | 1.99 | 1.83 |

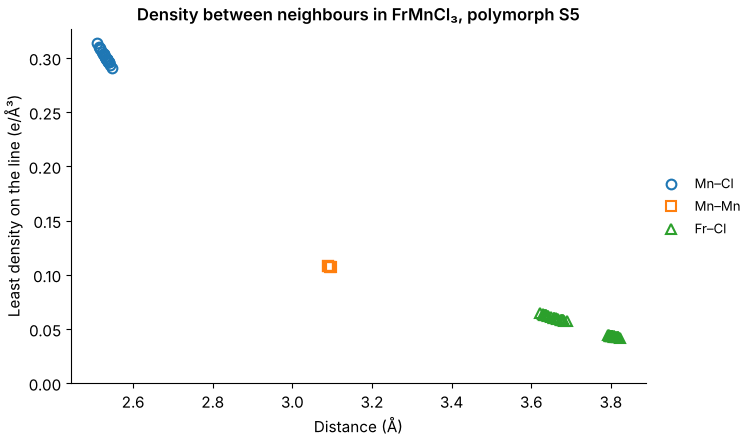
The least electron density on the straight line between each pair of neighbours, against their distance.

This is the density in e/Å³ along the densest contact of each pair of elements, against the share of the way from the first atom to the second.

| Share | Mn–Cl, 2.51 Å | Mn–Mn, 3.09 Å | Fr–Cl, 3.62 Å |
| --- | --- | --- | --- |
| 0.15 | 16.1 | 9.54 | 10.4 |
| 0.20 | 7.56 | 3.22 | 2.94 |
| 0.25 | 3.1 | 1.08 | 1.28 |
| 0.30 | 1.29 | 0.417 | 0.668 |
| 0.35 | 0.607 | 0.209 | 0.346 |
| 0.40 | 0.368 | 0.14 | 0.178 |
| 0.45 | 0.313 | 0.115 | 0.0966 |
| 0.50 | 0.351 | 0.108 | 0.0666 |
| 0.55 | 0.458 | 0.114 | 0.0712 |
| 0.60 | 0.645 | 0.14 | 0.112 |
| 0.65 | 0.931 | 0.208 | 0.206 |
| 0.70 | 1.32 | 0.416 | 0.403 |
| 0.75 | 1.77 | 1.08 | 0.778 |
| 0.80 | 2.25 | 3.22 | 1.39 |
| 0.85 | 5.2 | 9.54 | 2.07 |

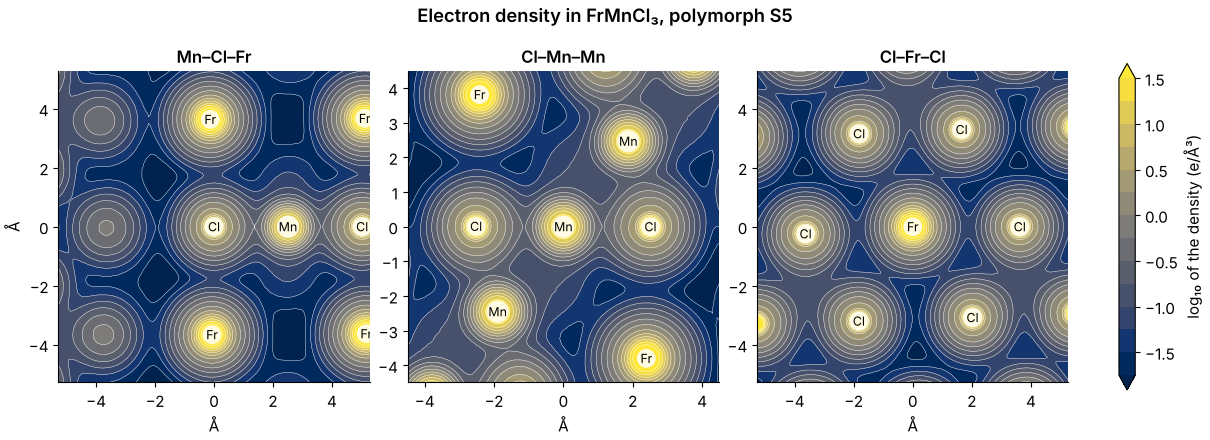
The density of all electrons in planes through Mn–Cl–Fr, Cl–Mn–Mn and Cl–Fr–Cl, with contours a quarter of a decade apart. Atoms within 0.35 Å of a plane are labelled.

The electron localisation function, ELF, is near 1 where electrons pair, 0.5 in a uniform gas, and near 0 between closed shells. It was found from the smooth valence orbitals, as the mean of the two spins', on a grid of 48×60×60 points, so it is only qualitative near a nucleus, and means nothing inside the cores. These are its values along the same lines.

| Share | Mn–Cl | Mn–Mn | Fr–Cl |
| --- | --- | --- | --- |
| 0.25 | 0.63 | 0.33 | 0.90 |
| 0.30 | 0.37 | 0.14 | 0.87 |
| 0.35 | 0.16 | 0.09 | 0.80 |
| 0.40 | 0.11 | 0.08 | 0.57 |
| 0.45 | 0.20 | 0.09 | 0.17 |
| 0.50 | 0.43 | 0.10 | 0.04 |
| 0.55 | 0.65 | 0.09 | 0.06 |
| 0.60 | 0.80 | 0.08 | 0.32 |
| 0.65 | 0.85 | 0.09 | 0.69 |
| 0.70 | 0.86 | 0.14 | 0.83 |
| 0.75 | 0.84 | 0.33 | 0.88 |

| Pair | Mean ELF where the density is least |
| --- | --- |
| Mn–Cl | 0.21 |
| Mn–Mn | 0.10 |
| Fr–Cl | 0.03 |

Its maxima above 0.6 that lie over 0.45 Å from every nucleus mark bonding pairs, lone pairs, or the closed outer shell of an anion or a cation. One this close to a heavy atom can lie inside its core. In a void with almost no density the function is unreliable. Those over 0.5 Å beyond the nearest atom's covalent radius aren't listed. This is the highest beside each site.

| Nearest site | ELF | Fractional position | Distance (Å) | Next nearest | Its distance (Å) |
| --- | --- | --- | --- | --- | --- |
| Fr3 | 0.90 | 0.229 0.267 0.117 | 0.89 | Cl6 | 2.95 |
| Fr4 | 0.90 | 0.896 0.767 0.600 | 0.89 | Cl5 | 3.05 |
| Fr2 | 0.90 | 0.646 0.417 0.450 | 0.89 | Cl8 | 3.06 |
| Fr1 | 0.90 | 0.146 0.933 0.967 | 0.88 | Cl9 | 2.99 |
| Cl5 | 0.90 | 0.000 0.650 0.800 | 0.78 | Mn3 | 2.88 |
| Cl9 | 0.90 | 0.250 0.117 0.833 | 0.79 | Mn1 | 2.87 |
| Cl8 | 0.90 | 0.750 0.617 0.333 | 0.79 | Mn4 | 2.88 |
| Cl7 | 0.90 | 0.792 0.117 0.833 | 0.81 | Mn1 | 2.90 |
| Cl2 | 0.90 | 0.604 0.050 0.400 | 0.80 | Mn4 | 2.89 |
| Cl6 | 0.90 | 0.042 0.150 0.300 | 0.79 | Mn4 | 2.92 |
| Cl10 | 0.90 | 0.292 0.617 0.333 | 0.80 | Mn2 | 2.90 |
| Cl3 | 0.90 | 0.688 0.317 0.133 | 0.78 | Mn3 | 2.94 |
| Cl12 | 0.90 | 0.917 0.450 0.517 | 0.79 | Mn3 | 2.84 |
| Cl4 | 0.90 | 0.167 0.833 0.633 | 0.80 | Mn1 | 2.83 |
| Cl11 | 0.90 | 0.438 0.950 0.000 | 0.78 | Mn2 | 2.94 |
| Cl1 | 0.90 | 0.542 0.650 0.800 | 0.83 | Mn3 | 2.91 |
| Mn3 | 0.72 | 0.833 0.417 0.817 | 0.46 | Cl1 | 2.10 |
| Mn2 | 0.72 | 0.583 0.633 0.100 | 0.46 | Cl10 | 2.08 |
| Mn1 | 0.72 | 0.083 0.133 0.600 | 0.46 | Cl7 | 2.08 |
| Mn4 | 0.72 | 0.375 0.867 0.367 | 0.46 | Cl4 | 2.09 |

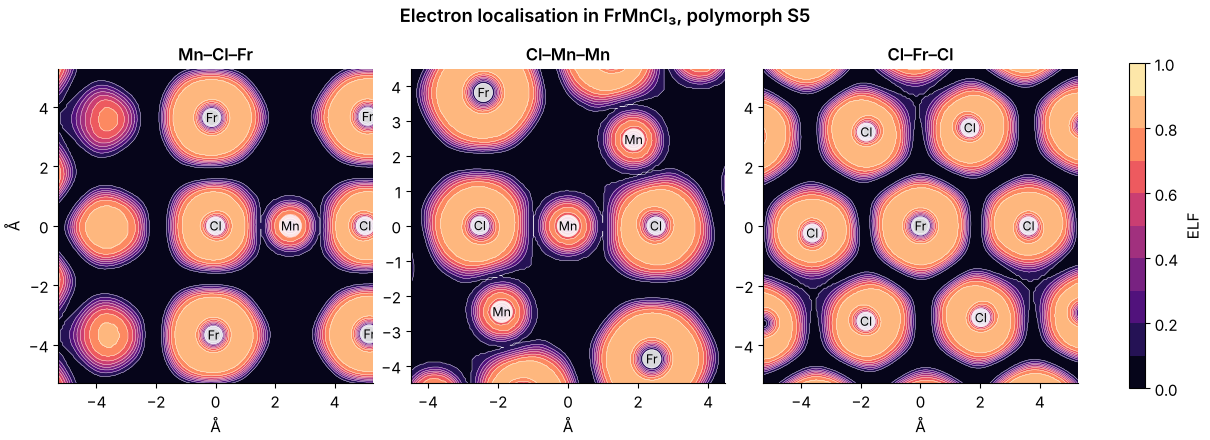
The electron localisation function of the valence electrons in planes through Mn–Cl–Fr, Cl–Mn–Mn and Cl–Fr–Cl. Atoms within 0.35 Å of a plane are labelled, and values inside their cores mean nothing. Any specks or ragged edges where the density is low are numerical noise.

VASP averages an electron's electrostatic energy in the smooth density over a small sphere round each nucleus. Between atoms of one element, a lower energy tends to bind the core electrons more tightly. It isn't a core level, which also feels exchange and correlation, and the true shape of the atom's own shells inside its sphere. So calculated core levels can split by more or less. These are VASP's values in eV, with the atoms in order of atomic number.

```
 average (electrostatic) potential at core
       1-151.0445       2-150.9992       3-151.0312       4-150.9959       5-151.0392
       6-151.0064       7-151.0311       8-151.0168       9-151.0374      10-151.0024
      11-150.9992      12-151.0374      13 -96.4808      14 -96.4931      15 -96.5334
      16 -96.4455      17 -56.0128      18 -56.0226      19 -56.0227      20 -56.0117
```

| Site | Energy at the core (eV) | Below the element's mean (eV) | Madelung potential of the Bader charges (V) | Of the nominal charges (V) |
| --- | --- | --- | --- | --- |
| Fr1 | -56.013 | 0.00 | -6.64 | -7.79 |
| Fr2 | -56.023 | +0.01 | -6.62 | -7.77 |
| Fr3 | -56.023 | +0.01 | -6.62 | -7.77 |
| Fr4 | -56.012 | -0.01 | -6.63 | -7.79 |
| Mn1 | -96.481 | -0.01 | -11.27 | -15.14 |
| Mn2 | -96.493 | 0.00 | -11.24 | -15.11 |
| Mn3 | -96.533 | +0.05 | -11.18 | -15.03 |
| Mn4 | -96.445 | -0.04 | -11.33 | -15.21 |
| Cl1 | -151.044 | +0.02 | +7.09 | +9.48 |
| Cl2 | -150.999 | -0.02 | +7.04 | +9.40 |
| Cl3 | -151.031 | +0.01 | +7.07 | +9.44 |
| Cl4 | -150.996 | -0.02 | +7.02 | +9.39 |
| Cl5 | -151.039 | +0.02 | +7.07 | +9.45 |
| Cl6 | -151.006 | -0.01 | +7.04 | +9.41 |
| Cl7 | -151.031 | +0.01 | +7.07 | +9.44 |
| Cl8 | -151.017 | 0.00 | +7.06 | +9.43 |
| Cl9 | -151.037 | +0.02 | +7.08 | +9.46 |
| Cl10 | -151.002 | -0.02 | +7.04 | +9.40 |
| Cl11 | -150.999 | -0.02 | +7.02 | +9.39 |
| Cl12 | -151.037 | +0.02 | +7.08 | +9.46 |

The Madelung potentials are Ewald sums over point charges at the other nuclei. A higher one binds electrons more tightly, but it leaves out the atom's own charge and the shapes of its neighbours, so it need not follow small shifts. Their energy, E = ½ Σ qV, is -3.83 eV per atom with the Bader charges and -6.63 with the nominal ones.

## Thermal conductivity of the lattice of polymorph S5

The potential here is PET-MAD (pet-mad-s v1.6.0), an open one that learned r²SCAN and covers these elements. It has no spin–orbit coupling, and no bar covers that. Fr is given a mass of 223.02, and the heat and damage of radioactive decay are left out.

Phonons carry heat in two ways. Each mode travels as a particle until it is scattered, which gives κ = Σ c·v·v·τ/V from its heat capacity c, group velocity v and lifetime τ. Where branches lie closer together than their widths, heat also passes between them like a wave. That second part, the coherence, comes from the terms of the Green–Kubo formula that join two different branches at one wave vector, each weighted by a Lorentzian of their difference in frequency with the sum of their widths. It is negligible in simple crystals, but its share grows with temperature, and it can dominate in large or soft cells. Both need the modes' widths, and so the cubic part of the energy.

### Polymorph S5

The structure (10 atoms in the primitive cell) is at rest in the potential, and its harmonic constants come from a supercell of 200 atoms.

#### How anharmonic it is

Six supercells were drawn at each temperature from the harmonic phonons' own distribution of displacements, with zero-point motion and without modes under 0.3 THz. The measure is the rms of the force that the harmonic constants miss, over the rms of the whole force. Perturbation theory is taken here to be rough where that passes 0.4.

| T (K) | All atoms | Cl | Mn | Fr |
| --- | --- | --- | --- | --- |
| 100 | 0.198 | 0.186 | 0.187 | 0.382 |
| 300 | 0.277 | 0.261 | 0.268 | 0.433 |
| 600 | 0.397 | 0.378 | 0.394 | 0.513 |

#### Third-order force constants

Each atom of the primitive cell was moved by ±0.03 Å along each axis, together with each atom within 6.59 Å of it, in a supercell of 120 atoms. That took 17,640 supercells. From the force F on a third atom, Φ = −[F(+,+) − F(+,−) − F(−,+) + F(−,−)]/(4h²), where h is the step. The constants were kept for the 12,606 ordered sets of three atoms, the first in the primitive cell, that all lie within that range of one another. They should not depend on the order of the three, and averaging over the orders changed them by 4.92%. They should also sum to zero over any one atom, since moving the whole crystal costs nothing. The cut-off breaks that rule slightly, and restoring it changed them by 2.44%.

#### Widths

A mode decays into two others, or merges with one, at a rate given by the golden rule, and its width is that rate over 2π. The sum runs over a mesh of 1100 wave vectors, of which 552 are distinct, with tetrahedra for the conservation of energy. Natural isotopes add a width that doesn't depend on temperature. Widths here are full widths in THz, and a lifetime is τ = 1/(2π × width). These are the optical modes at Γ. The rule fails for a mode that is wider than its frequency, and overstates the isotopes' width in a flat branch. No separate long-range electric term is added to the phonons, so the splitting of longitudinal from transverse optical modes is missing at Γ and rough near it.

| Mode | THz | Width at 100 K | 300 K | 600 K | From isotopes | Lifetime at 300 K (ps) |
| --- | --- | --- | --- | --- | --- | --- |
| 4 | 1.55 | 0.0174 | 0.0533 | 0.1069 | 0.0000 | 2.99 |
| 5 | 1.65 | 0.0327 | 0.0992 | 0.1986 | 0.0000 | 1.60 |
| 6 | 1.80 | 0.0065 | 0.0264 | 0.0549 | 0.0000 | 6.01 |
| 7 | 1.93 | 0.0417 | 0.1420 | 0.2876 | 0.0001 | 1.12 |
| 8 | 1.94 | 0.0170 | 0.0532 | 0.1069 | 0.0001 | 2.99 |
| 9 | 1.96 | 0.0333 | 0.1094 | 0.2209 | 0.0002 | 1.45 |
| 10 | 2.01 | 0.0440 | 0.1317 | 0.2634 | 0.0001 | 1.21 |
| 11 | 3.79 | 0.0137 | 0.0463 | 0.0939 | 0.0011 | 3.36 |
| 12 | 4.16 | 0.0927 | 0.2855 | 0.5732 | 0.0036 | 0.550 |
| 13 | 4.23 | 0.0882 | 0.2616 | 0.5232 | 0.0132 | 0.579 |
| 14 | 4.63 | 0.0439 | 0.1253 | 0.2496 | 0.0000 | 1.27 |
| 15 | 4.92 | 0.0187 | 0.0545 | 0.1088 | 0.0136 | 2.34 |
| 16 | 4.95 | 0.0205 | 0.0613 | 0.1227 | 0.0108 | 2.21 |
| 17 | 5.18 | 0.0129 | 0.0417 | 0.0840 | 0.0080 | 3.20 |
| 18 | 5.22 | 0.0161 | 0.0527 | 0.1066 | 0.0076 | 2.64 |
| 19 | 5.89 | 0.0411 | 0.1211 | 0.2421 | 0.0000 | 1.31 |
| 20 | 5.93 | 0.0309 | 0.0915 | 0.1831 | 0.0064 | 1.63 |
| 21 | 6.18 | 0.1199 | 0.3293 | 0.6530 | 0.0008 | 0.482 |
| 22 | 6.23 | 0.0769 | 0.2181 | 0.4339 | 0.0032 | 0.719 |
| 23 | 7.66 | 0.0519 | 0.1343 | 0.2643 | 0.0209 | 1.03 |
| 24 | 7.79 | 0.0486 | 0.1246 | 0.2449 | 0.0000 | 1.28 |
| 25 | 7.89 | 0.0124 | 0.0322 | 0.0634 | 0.0050 | 4.28 |
| 26 | 7.96 | 0.0121 | 0.0305 | 0.0599 | 0.0152 | 3.48 |
| 27 | 8.00 | 0.0174 | 0.0437 | 0.0857 | 0.0196 | 2.52 |
| 28 | 8.03 | 0.0152 | 0.0381 | 0.0747 | 0.0151 | 2.99 |
| 29 | 8.08 | 0.0164 | 0.0416 | 0.0816 | 0.0345 | 2.09 |
| 30 | 8.10 | 0.0190 | 0.0484 | 0.0950 | 0.0327 | 1.96 |

Over the whole mesh at 300 K, with the branches numbered by frequency and the means weighted by heat capacity:

| Branch | Mean THz | Heat capacity (kJ/(m³ K)) | Mean speed (km/s) | Mean width (THz) | Particle conductivity (mW/(m K)) |
| --- | --- | --- | --- | --- | --- |
| 1 | 1.01 | 53.6 | 0.843 | 0.0633 | 41.7 |
| 2 | 1.09 | 53.6 | 0.873 | 0.0534 | 58.0 |
| 3 | 1.32 | 53.5 | 0.805 | 0.0548 | 61.2 |
| 4 | 1.47 | 53.5 | 0.465 | 0.0540 | 14.8 |
| 5 | 1.63 | 53.4 | 0.514 | 0.0564 | 18.6 |
| 6 | 1.76 | 53.4 | 0.567 | 0.0668 | 18.1 |
| 7 | 2.00 | 53.3 | 0.827 | 0.1124 | 28.7 |
| 8 | 2.14 | 53.2 | 0.987 | 0.1281 | 37.7 |
| 9 | 2.50 | 53.0 | 1.672 | 0.1839 | 80.1 |
| 10 | 2.67 | 52.9 | 1.534 | 0.1985 | 46.8 |
| 11 | 3.55 | 52.3 | 1.564 | 0.2462 | 33.3 |
| 12 | 3.80 | 52.1 | 1.747 | 0.2240 | 60.5 |
| 13 | 4.09 | 51.9 | 1.222 | 0.1629 | 32.5 |
| 14 | 4.32 | 51.7 | 0.788 | 0.1626 | 16.6 |
| 15 | 4.96 | 51.0 | 0.441 | 0.1223 | 5.8 |
| 16 | 5.06 | 50.9 | 0.322 | 0.1527 | 2.3 |
| 17 | 5.28 | 50.7 | 0.431 | 0.0908 | 7.1 |
| 18 | 5.34 | 50.6 | 0.469 | 0.1295 | 7.4 |
| 19 | 6.16 | 49.6 | 0.542 | 0.1243 | 7.5 |
| 20 | 6.19 | 49.6 | 0.519 | 0.1267 | 7.4 |
| 21 | 6.38 | 49.3 | 0.250 | 0.1532 | 1.5 |
| 22 | 6.43 | 49.2 | 0.223 | 0.1645 | 1.0 |
| 23 | 7.51 | 47.7 | 0.234 | 0.1444 | 1.1 |
| 24 | 7.58 | 47.6 | 0.309 | 0.1402 | 2.3 |
| 25 | 7.97 | 47.0 | 0.171 | 0.0634 | 2.4 |
| 26 | 8.03 | 46.9 | 0.157 | 0.0674 | 1.9 |
| 27 | 8.06 | 46.9 | 0.183 | 0.0747 | 2.8 |
| 28 | 8.09 | 46.8 | 0.104 | 0.0759 | 0.7 |
| 29 | 8.31 | 46.5 | 0.690 | 0.0662 | 25.9 |
| 30 | 8.43 | 46.3 | 0.703 | 0.0506 | 39.6 |

The heat capacity comes to 1.52 MJ/(m³ K), and the last column to 0.665 W/(m K). The mean mode moves at 0.69 km/s and has a width of 0.12 THz, against a mean spacing between branches of 8.79/30 = 0.29 THz. Weighted by the particle conductivity, the median speed is 1.57 km/s, the median lifetime 1.8 ps and the median mean free path 2.7 nm.

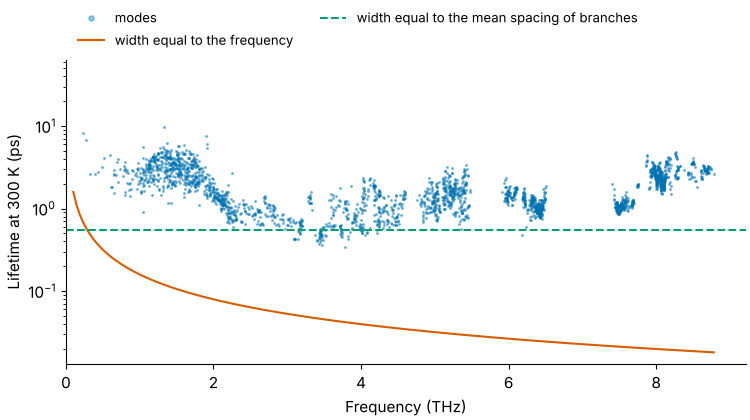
The lifetimes at 300 K of 2,500 modes of S5, picked at random from the mesh's distinct wave vectors. Modes below the dashed line overlap their neighbours, as do some above it where branches crowd. Below the solid line a mode would hardly oscillate, and none of those drawn lies there.

#### The conductivity

Conductivities are in W/(m K). x, y and z are the Cartesian axes in which the conventional cell's unit vectors are a = (1.000, 0.003, −0.002), b = (0.397, 0.065, −0.915), c = (0.394, 0.918, −0.042).

| T (K) | xx | yy | zz | yz | xz | xy | Mean as particles | Mean between branches | Mean in total | Width ÷ frequency, capped at 100%, mean by heat capacity |
| --- | --- | --- | --- | --- | --- | --- | --- | --- | --- | --- |
| 50 | 1.244 | 3.467 | 3.486 | 2.077 | −0.112 | −0.010 | 2.681 | 0.051 | 2.732 | 0.7% |
| 100 | 0.621 | 2.334 | 2.371 | 1.657 | −0.055 | 0.000 | 1.674 | 0.101 | 1.775 | 1.3% |
| 150 | 0.434 | 1.776 | 1.809 | 1.309 | −0.038 | 0.002 | 1.220 | 0.120 | 1.340 | 1.8% |
| 200 | 0.344 | 1.440 | 1.468 | 1.072 | −0.030 | 0.002 | 0.957 | 0.127 | 1.084 | 2.3% |
| 300 | 0.257 | 1.054 | 1.076 | 0.781 | −0.022 | 0.003 | 0.665 | 0.130 | 0.796 | 3.3% |
| 400 | 0.216 | 0.842 | 0.859 | 0.613 | −0.018 | 0.004 | 0.508 | 0.130 | 0.639 | 4.3% |
| 500 | 0.193 | 0.709 | 0.722 | 0.504 | −0.016 | 0.004 | 0.411 | 0.131 | 0.541 | 5.4% |
| 600 | 0.178 | 0.618 | 0.630 | 0.429 | −0.014 | 0.004 | 0.344 | 0.131 | 0.475 | 6.5% |
| 750 | 0.166 | 0.527 | 0.536 | 0.352 | −0.012 | 0.005 | 0.277 | 0.133 | 0.410 | 8.0% |
| 900 | 0.159 | 0.466 | 0.474 | 0.299 | −0.011 | 0.005 | 0.232 | 0.135 | 0.367 | 9.6% |

At 300 K the principal values are 0.248, 0.293 and 1.85, and the terms between branches give 16% of the mean. From 300 to 600 K the mean goes as T to the power −0.74, where particles with a classical heat capacity would give −1. The value at 50 K hangs on few modes, and is the least sure.

With the heat capacity C, the mean conductivity gives the diffusivity κ/C, which sets how fast a change of temperature spreads, and the effusivity √(κC), which sets how much heat a surface takes up.

| T (K) | κ (W/(m K)) | C (MJ/(m³ K)) | Diffusivity (mm²/s) | Effusivity (W √s/(m² K)) |
| --- | --- | --- | --- | --- |
| 100 | 1.78 | 1.05 | 1.70 | 1360 |
| 300 | 0.796 | 1.52 | 0.524 | 1100 |
| 600 | 0.475 | 1.59 | 0.299 | 870 |

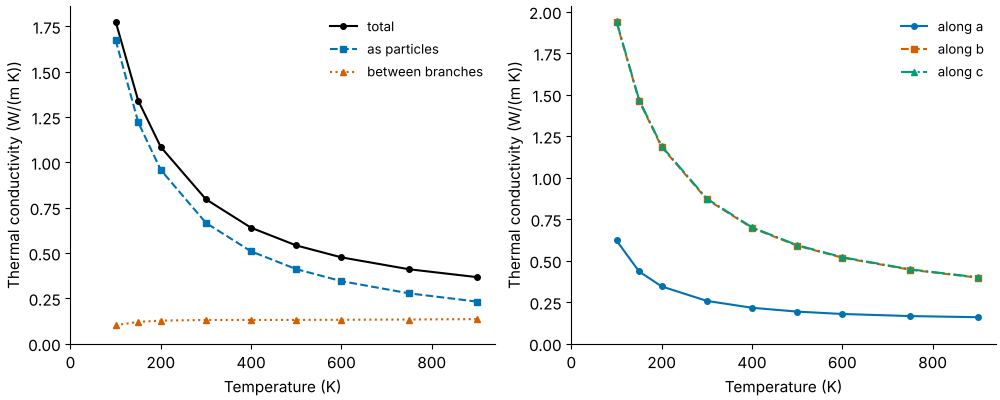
The lattice's thermal conductivity of S5, from the first run (on a mesh, with Lorentzian lines), as the mean over directions with its two parts (left), and in total along the conventional cell's axes (right).

#### Which phonons carry it

| Frequency (THz) | Particle conductivity at 300 K (mW/(m K)) |
| --- | --- |
| 0.00 to 0.44 | 15.2 |
| 0.44 to 0.88 | 54.2 |
| 0.88 to 1.32 | 78.5 |
| 1.32 to 1.76 | 58.6 |
| 1.76 to 2.20 | 60.5 |
| 2.20 to 2.64 | 52.2 |
| 2.64 to 3.08 | 83.6 |
| 3.08 to 3.52 | 57.3 |
| 3.52 to 3.96 | 40.2 |
| 3.96 to 4.39 | 45.4 |
| 4.39 to 4.83 | 3.1 |
| 4.83 to 5.27 | 15.3 |
| 5.27 to 5.71 | 7.2 |
| 5.71 to 6.15 | 6.6 |
| 6.15 to 6.59 | 10.8 |
| 6.59 to 7.03 | 0.0 |
| 7.03 to 7.47 | 0.2 |
| 7.47 to 7.91 | 3.3 |
| 7.91 to 8.35 | 36.9 |
| 8.35 to 8.79 | 36.5 |

| Mean free path up to (nm) | Share of the particle conductivity |
| --- | --- |
| 0.24 | 0.3% |
| 0.48 | 1.6% |
| 0.96 | 8.8% |
| 1.9 | 36.0% |
| 3.9 | 66.4% |
| 7.7 | 93.9% |
| 15 | 98.6% |
| 31 | 99.3% |

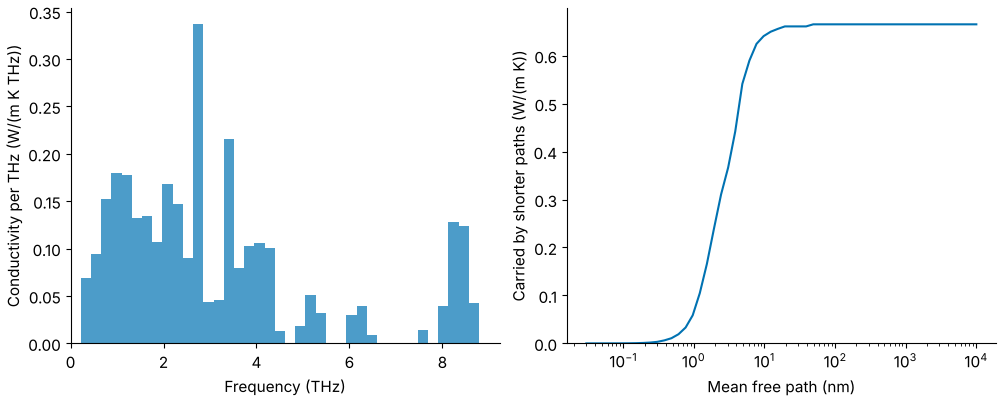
Which phonons of S5 carry the particle part of the conductivity at 300 K, by frequency (left) and accumulated over mean free path (right). Half of it comes from under 2.7 THz, and half from paths shorter than 2.7 nm.

Walls a distance L apart add a rate of about v/L to each mode. This is the mean conductivity with them, taking the terms between branches as unchanged, beside that of an isotopically pure crystal.

| T (K) | Large crystal | L = 10 nm | L = 30 nm | L = 100 nm | L = 1,000 nm | No isotopes |
| --- | --- | --- | --- | --- | --- | --- |
| 100 | 1.78 | 0.995 | 1.36 | 1.61 | 1.76 | 1.83 |
| 300 | 0.796 | 0.642 | 0.730 | 0.773 | 0.793 | 0.812 |
| 600 | 0.475 | 0.428 | 0.457 | 0.470 | 0.475 | 0.480 |

#### Convergence

At 300 K, as means over directions in W/(m K):

| Run | Wave vectors | Range of the constants (Å) | As particles | Between branches | Total |
| --- | --- | --- | --- | --- | --- |
| Main | 1100 | 6.59 | 0.665 | 0.130 | 0.796 |
| Coarser mesh | 392 | 6.59 | 0.652 | 0.140 | 0.792 |
| Coarser mesh and shorter range | 392 | 5.43 | 0.714 | 0.139 | 0.853 |

The potential was tested against r²SCAN+rVV10 (with 2 of the cell's spins up and 2 down, and U = 1.60 eV on Mn, from the calculation of U) in a cell of 20 atoms of S5, at rest and with every atom moved at random by about 0.06 Å along each axis, one way and then the opposite way. The part of the forces that changes sign is harmonic, and the part that keeps its sign is anharmonic.

| Part | DFT's rms force (eV/Å) | The potential's over DFT's, by least squares | Rms miss |
| --- | --- | --- | --- |
| Harmonic | 0.3150 | 0.47 | 63% |
| Anharmonic | 0.0758 | 0.75 | 29% |

The runs' differences give an error bar on the mean at 300 K. Where the finer mesh gives more, what a mesh misses is taken to go as its spacing. The particle part goes as the harmonic constants to the power 3.5, over the square of the cubic ones, and the coherence roughly as the root of the harmonic ones. Scaling each set to match DFT's forces gives the last two rows.

| Source | Arithmetic | Change (W/(m K)) |
| --- | --- | --- |
| Mesh, carried on to an endless one | (0.796 − 0.792)/(∛(1100/392) − 1) | 0.010 |
| Range of the constants | 0.853 − 0.792 | 0.061 |
| The potential against DFT, in the particle part | 0.665 × (0.75²/0.47^3.5 − 1) | 4.590 |
| The potential against DFT, in the coherence | 0.130 × (1/√0.47 − 1) | 0.060 |

The root of the sum of their squares is 4.591 W/(m K).

A finite mesh misses the longest sound waves, and relaxation times treat collisions that keep the crystal momentum as if they resisted the flow. Both tend to make the value too low, and leaving out four-phonon scattering and defects makes it too high.

### The polymorph's values

At 300 K the mean is 1 ± 5 W/(m K). That bar is the mean's alone, and covers the mesh and the range of the third-order constants, and the potential's difference from DFT. It doesn't cover the harmonic supercell's size, four-phonon scattering, the shift of frequencies with temperature or defects, which may matter more.

At 300 K S5 conducts 0.257, 0.869 and 0.873 W/(m K) along its conventional axes a, b and c. Half of its particle part comes from mean free paths under 2.7 nm, and grains of 30 nm would bring the mean down to 0.730 W/(m K).

For these phonons DFT's structure of S5 was relaxed afresh in PET-MAD, which changed it by −10.3% in volume and up to 0.11 Å in an atom's place. The phonons are those of the result, which can differ from the search's structure too. The potential has no spins, so magnetic order, its heat capacity and its coupling to the lattice are left out. For Fr in S5 43% of the rms force isn't harmonic at 300 K, so that element's motion is rough from there. No separate long-range electric term is added to the phonons, so the splitting of longitudinal from transverse optical modes is missing at Γ and rough near it. The values are for a perfect crystal, and assume that the phase survives at each temperature.

Relaxed in PET-MAD, S5 has the same structure as S46, with no atom over 0.03 Å from its counterpart. So these values are that one structure's, and can't tell those polymorphs apart.



Further known sources of error: the mesh of k-points or wave vectors.

## Powder patterns and thermal motion of polymorph S5

DFT here is VASP in r²SCAN+rVV10.

The potential here is PET-MAD (pet-mad-s v1.6.0), an open one that learned r²SCAN and covers these elements. It has no spin–orbit coupling, and no bar covers that. Fr is given a mass of 223.02, and the heat and damage of radioactive decay are left out.

A powder pattern is how a laboratory would recognise the phase. The lines' places follow from the cell by Bragg's law, λ = 2d sin θ, and their strengths from the structure factor F = Σ f·exp(−2π² g·U·g)·exp(2πi g·r), summed over the atoms. Here g is the reciprocal vector of length 1/d, r an atom's place, U its tensor of mean square displacements, and f its scattering strength. For X-rays f starts at the atomic number and falls with sin θ/λ, and for neutrons it's a fixed length, which doesn't grow with the atomic number. Both come from standard tables for neutral, natural atoms. The wavelength is set to λ = 1.5406 Å (copper Kα₁) throughout.

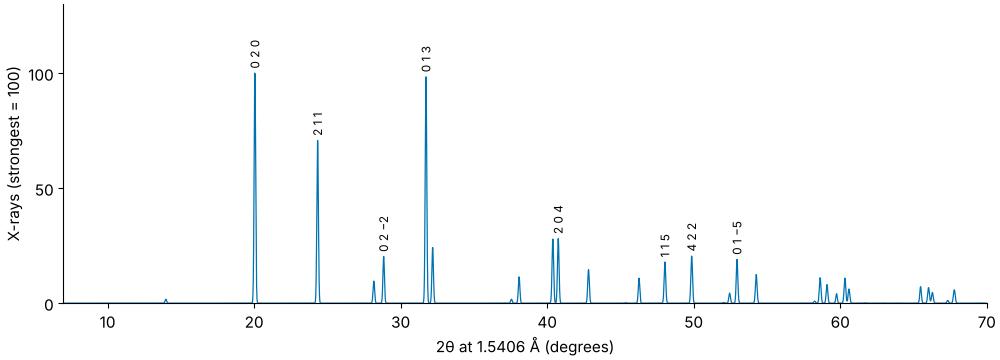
The calculated powder pattern of S5, for X-rays. Lines are given a full width of 0.12°, and some strong peaks are labelled, in the conventional cell of S5, by the reflection that adds the most at their top.

### Polymorph S5

DFT's static cell, in P1, has a = 7.310, b = 9.571 and c = 9.576 Å, with α = 80.5°, β = 67.6° and γ = 67.6°. No thermal expansion could be calculated for it, so that cell is used, and a warm sample's lines would shift.

#### Thermal motion

An atom of mass m has U = Σ E·e·e*/(m·ω²), averaged over the mesh's wave vectors and summed over the branches, where E is a mode's energy with its zero-point part and e the atom's part of its eigenvector. These come from PET-MAD's harmonic phonons, on a mesh of 12×12×12. A finite mesh misses a little of the longest waves' motion. At 300 K the distinct sites have the following, in Å², with B = 8π²U for the mean.

| Element and Wyckoff letter | x | y | z | Least U | Middle | Greatest | Mean U | B |
| --- | --- | --- | --- | --- | --- | --- | --- | --- |
| Cl a | 0.3997 | 0.1321 | 0.5874 | 0.0126 | 0.0147 | 0.0233 | 0.0169 | 1.33 |
| Cl a | 0.8780 | 0.6351 | 0.0874 | 0.0125 | 0.0143 | 0.0224 | 0.0164 | 1.29 |
| Cl a | 0.8773 | 0.8985 | 0.3512 | 0.0126 | 0.0142 | 0.0228 | 0.0165 | 1.30 |
| Cl a | 0.8753 | 0.3978 | 0.8512 | 0.0126 | 0.0142 | 0.0228 | 0.0165 | 1.30 |
| Cl a | 0.8712 | 0.1371 | 0.5908 | 0.0125 | 0.0143 | 0.0224 | 0.0164 | 1.29 |
| Cl a | 0.4031 | 0.6377 | 0.0876 | 0.0126 | 0.0147 | 0.0233 | 0.0169 | 1.33 |
| Cl a | 0.5558 | 0.2297 | 0.1807 | 0.0125 | 0.0143 | 0.0229 | 0.0166 | 1.31 |
| Cl a | 0.0328 | 0.7260 | 0.6810 | 0.0127 | 0.0147 | 0.0227 | 0.0167 | 1.32 |
| Cl a | 0.0330 | 0.2284 | 0.1792 | 0.0127 | 0.0147 | 0.0227 | 0.0167 | 1.32 |
| Cl a | 0.5585 | 0.7277 | 0.6811 | 0.0125 | 0.0143 | 0.0229 | 0.0166 | 1.31 |
| Cl a | 0.5609 | 0.9646 | 0.9185 | 0.0125 | 0.0142 | 0.0225 | 0.0164 | 1.30 |
| Cl a | 0.5574 | 0.4649 | 0.4176 | 0.0125 | 0.0142 | 0.0225 | 0.0164 | 1.30 |
| Mn a | 0.7179 | 0.4309 | 0.1343 | 0.0097 | 0.0122 | 0.0127 | 0.0115 | 0.91 |
| Mn a | 0.7154 | 0.9323 | 0.6347 | 0.0097 | 0.0122 | 0.0127 | 0.0115 | 0.91 |
| Mn a | 0.7158 | 0.1819 | 0.3848 | 0.0096 | 0.0122 | 0.0126 | 0.0115 | 0.91 |
| Mn a | 0.7189 | 0.6816 | 0.8843 | 0.0096 | 0.0122 | 0.0126 | 0.0115 | 0.91 |
| Fr a | 0.0499 | 0.9731 | 0.9268 | 0.0148 | 0.0173 | 0.0181 | 0.0167 | 1.32 |
| Fr a | 0.0516 | 0.4736 | 0.4258 | 0.0148 | 0.0173 | 0.0181 | 0.0167 | 1.32 |
| Fr a | 0.3826 | 0.8898 | 0.3430 | 0.0151 | 0.0175 | 0.0183 | 0.0170 | 1.34 |
| Fr a | 0.3837 | 0.3899 | 0.8424 | 0.0151 | 0.0175 | 0.0183 | 0.0170 | 1.34 |

| T (K) | Mean U of Cl | Mean U of Mn | Mean U of Fr |
| --- | --- | --- | --- |
| 0 | 0.0034 | 0.0020 | 0.0016 |
| 100 | 0.0064 | 0.0044 | 0.0058 |
| 200 | 0.0113 | 0.0079 | 0.0113 |
| 300 | 0.0166 | 0.0115 | 0.0169 |
| 400 | 0.0219 | 0.0152 | 0.0224 |
| 600 | 0.0326 | 0.0227 | 0.0336 |
| 900 | 0.0487 | 0.0339 | 0.0504 |

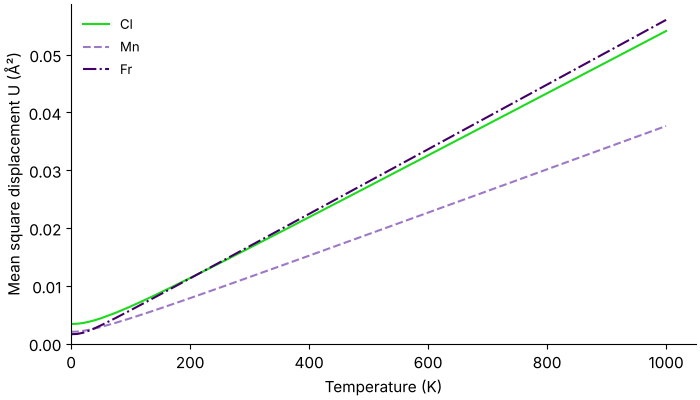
The harmonic mean square displacement along one direction in S5, averaged over directions and over each element's atoms. What remains at 0 K is zero-point motion.

#### The strongest X-ray line, worked through

For 1 2 2, d = 3.6531 Å, so 2θ = 24.35° and sin θ/λ = 0.1369 per Å. Each element's sum is over its atoms in the calculated cell of 20, and holds their phases and thermal factors.

| Element | f (electrons) | Sum, real part | Imaginary part |
| --- | --- | --- | --- |
| Cl | 14.04 | −2.334 | 3.064 |
| Mn | 21.24 | 2.297 | −3.187 |
| Fr | 78.54 | 2.282 | −3.178 |

Adding f times each sum gives |F| = 336.6 electrons. The line's strength is |F|² times the number of equivalent reflections, 2, times the Lorentz and polarisation factor (1 + cos²2θ)/(sin²θ·cos θ) = 42.1.

#### Lines

From 2θ = 3.1° to 70°, 176 distinct reflections reach 1% of the strongest for X-rays. These are the 150 strongest. Reflections that overlap are listed apart.

| h k l | d (Å) | 2θ (°) | Equivalents | X-ray F (electrons) | X-ray strength (strongest = 100) |
| --- | --- | --- | --- | --- | --- |
| 1 −1 1 | 4.4270 | 20.04 | 2 | 229.2 | 69.5 |
| 1 0 2 | 4.4253 | 20.05 | 2 | 230.8 | 70.4 |
| 0 0 2 | 4.4248 | 20.05 | 2 | 230.1 | 70.0 |
| 1 1 −1 | 4.4242 | 20.05 | 2 | 229.5 | 69.6 |
| 0 2 0 | 4.4240 | 20.05 | 2 | 230.2 | 70.0 |
| 1 2 0 | 4.4216 | 20.07 | 2 | 230.8 | 70.3 |
| −1 1 1 | 3.6567 | 24.32 | 2 | 335.9 | 99.8 |
| 2 1 1 | 3.6551 | 24.33 | 2 | 335.7 | 99.6 |
| 1 2 2 | 3.6531 | 24.35 | 2 | 336.6 | 100.0 |
| 2 0 0 | 3.1669 | 28.15 | 2 | 143.8 | 13.4 |
| 0 2 2 | 3.1652 | 28.17 | 2 | 143.7 | 13.4 |
| 2 2 2 | 3.1638 | 28.18 | 2 | 147.2 | 14.0 |
| 0 2 −2 | 3.0931 | 28.84 | 2 | 369.5 | 84.2 |
| 2 −1 1 | 2.8197 | 31.71 | 2 | 373.7 | 70.3 |
| 2 1 −1 | 2.8183 | 31.72 | 2 | 373.7 | 70.2 |
| 0 1 3 | 2.8180 | 31.73 | 2 | 375.7 | 70.9 |
| 2 1 3 | 2.8177 | 31.73 | 2 | 373.4 | 70.1 |
| 0 3 1 | 2.8175 | 31.73 | 2 | 375.2 | 70.7 |
| 2 3 1 | 2.8158 | 31.75 | 2 | 373.0 | 69.8 |
| 1 −2 2 | 2.7801 | 32.17 | 2 | 187.6 | 17.2 |
| 1 −1 3 | 2.7798 | 32.18 | 2 | 185.9 | 16.8 |
| 0 1 −3 | 2.7793 | 32.18 | 2 | 187.4 | 17.1 |
| 0 3 −1 | 2.7789 | 32.19 | 2 | 186.4 | 16.9 |
| 1 2 −2 | 2.7787 | 32.19 | 2 | 186.9 | 17.0 |
| 1 3 −1 | 2.7779 | 32.20 | 2 | 185.4 | 16.7 |
| 2 −1 3 | 2.3621 | 38.07 | 2 | 155.7 | 8.2 |
| 1 −3 1 | 2.3619 | 38.07 | 2 | 155.6 | 8.2 |
| 1 0 4 | 2.3613 | 38.08 | 2 | 156.8 | 8.3 |
| 1 1 −3 | 2.3613 | 38.08 | 2 | 156.2 | 8.2 |
| 2 3 −1 | 2.3601 | 38.10 | 2 | 155.8 | 8.2 |
| 1 4 0 | 2.3599 | 38.10 | 2 | 156.2 | 8.2 |
| 2 −2 0 | 2.2330 | 40.36 | 2 | 183.7 | 10.0 |
| 3 0 2 | 2.2327 | 40.36 | 2 | 183.1 | 9.9 |
| 2 0 −2 | 2.2324 | 40.37 | 2 | 184.2 | 10.1 |
| −1 3 1 | 2.2323 | 40.37 | 2 | 185.2 | 10.2 |
| −1 1 3 | 2.2322 | 40.37 | 2 | 185.5 | 10.2 |
| 3 1 3 | 2.2319 | 40.38 | 2 | 186.7 | 10.3 |
| 3 2 0 | 2.2315 | 40.39 | 2 | 183.1 | 9.9 |
| 1 2 4 | 2.2312 | 40.39 | 2 | 186.1 | 10.3 |
| 2 2 4 | 2.2311 | 40.40 | 2 | 188.1 | 10.5 |
| 3 3 1 | 2.2306 | 40.40 | 2 | 186.4 | 10.3 |
| 1 4 2 | 2.2305 | 40.41 | 2 | 185.6 | 10.2 |
| 2 4 2 | 2.2300 | 40.42 | 2 | 187.6 | 10.4 |
| 2 −2 2 | 2.2135 | 40.73 | 2 | 263.2 | 20.1 |
| 2 0 4 | 2.2126 | 40.75 | 2 | 266.8 | 20.7 |
| 0 0 4 | 2.2124 | 40.75 | 2 | 263.6 | 20.2 |
| 2 2 −2 | 2.2121 | 40.76 | 2 | 263.5 | 20.1 |
| 0 4 0 | 2.2120 | 40.76 | 2 | 263.3 | 20.1 |
| 2 4 0 | 2.2108 | 40.78 | 2 | 266.2 | 20.5 |
| 3 0 0 | 2.1113 | 42.80 | 2 | 285.4 | 21.2 |
| 0 3 3 | 2.1101 | 42.82 | 2 | 288.7 | 21.6 |
| 3 3 3 | 2.1092 | 42.84 | 2 | 288.0 | 21.5 |
| 1 −3 3 | 1.9611 | 46.26 | 2 | 186.0 | 7.6 |
| 1 −2 4 | 1.9611 | 46.26 | 2 | 187.8 | 7.7 |
| 0 2 −4 | 1.9608 | 46.26 | 2 | 187.1 | 7.6 |
| 0 4 −2 | 1.9606 | 46.27 | 2 | 187.2 | 7.6 |
| 1 3 −3 | 1.9604 | 46.27 | 2 | 186.8 | 7.6 |
| 1 4 −2 | 1.9601 | 46.28 | 2 | 187.7 | 7.7 |
| 2 −3 1 | 1.8936 | 48.01 | 2 | 183.5 | 6.8 |
| 3 −1 3 | 1.8936 | 48.01 | 2 | 184.0 | 6.8 |
| 3 0 4 | 1.8932 | 48.02 | 2 | 179.2 | 6.4 |
| 1 −4 0 | 1.8930 | 48.02 | 2 | 181.5 | 6.6 |
| 1 0 −4 | 1.8929 | 48.03 | 2 | 182.7 | 6.7 |
| 2 1 −3 | 1.8929 | 48.03 | 2 | 183.2 | 6.7 |
| 1 1 5 | 1.8925 | 48.04 | 2 | 184.5 | 6.8 |
| 2 1 5 | 1.8925 | 48.04 | 2 | 180.8 | 6.6 |
| 3 3 −1 | 1.8921 | 48.05 | 2 | 184.2 | 6.8 |
| 1 5 1 | 1.8917 | 48.06 | 2 | 184.1 | 6.8 |
| 3 4 0 | 1.8916 | 48.06 | 2 | 179.6 | 6.5 |
| 2 5 1 | 1.8912 | 48.07 | 2 | 181.1 | 6.6 |
| −2 2 2 | 1.8284 | 49.83 | 2 | 408.5 | 30.8 |
| 4 2 2 | 1.8276 | 49.86 | 2 | 407.9 | 30.6 |
| 2 4 4 | 1.8266 | 49.89 | 2 | 411.8 | 31.2 |
| 3 −2 2 | 1.7443 | 52.41 | 2 | 139.5 | 3.2 |
| 0 1 5 | 1.7433 | 52.45 | 2 | 143.1 | 3.4 |
| 3 1 5 | 1.7433 | 52.45 | 2 | 142.4 | 3.3 |
| 3 2 −2 | 1.7433 | 52.45 | 2 | 140.0 | 3.2 |
| 0 5 1 | 1.7430 | 52.46 | 2 | 142.2 | 3.3 |
| 3 5 1 | 1.7419 | 52.49 | 2 | 141.9 | 3.3 |
| 2 −3 3 | 1.7285 | 52.93 | 2 | 294.2 | 13.9 |
| 2 −1 5 | 1.7282 | 52.94 | 2 | 294.2 | 13.9 |
| 0 1 −5 | 1.7279 | 52.95 | 2 | 296.3 | 14.1 |
| 0 5 −1 | 1.7276 | 52.96 | 2 | 294.9 | 14.0 |
| 2 3 −3 | 1.7275 | 52.96 | 2 | 294.3 | 13.9 |
| 2 5 −1 | 1.7269 | 52.98 | 2 | 293.5 | 13.8 |
| 3 −2 0 | 1.6902 | 54.23 | 2 | 176.7 | 4.7 |
| 4 0 2 | 1.6899 | 54.23 | 2 | 177.4 | 4.8 |
| 3 0 −2 | 1.6898 | 54.24 | 2 | 177.1 | 4.8 |
| −1 4 2 | 1.6894 | 54.25 | 2 | 177.4 | 4.8 |
| −1 2 4 | 1.6894 | 54.25 | 2 | 177.9 | 4.8 |
| 4 2 0 | 1.6893 | 54.26 | 2 | 177.4 | 4.8 |
| 4 2 4 | 1.6890 | 54.27 | 2 | 175.2 | 4.7 |
| 1 3 5 | 1.6888 | 54.27 | 2 | 180.1 | 4.9 |
| 3 3 5 | 1.6885 | 54.28 | 2 | 176.8 | 4.7 |
| 1 5 3 | 1.6884 | 54.29 | 2 | 179.3 | 4.9 |
| 4 4 2 | 1.6883 | 54.29 | 2 | 175.3 | 4.7 |
| 3 5 3 | 1.6879 | 54.31 | 2 | 176.6 | 4.7 |
| 2 −4 0 | 1.5741 | 58.60 | 2 | 259.5 | 8.6 |
| 4 0 4 | 1.5740 | 58.60 | 2 | 259.7 | 8.6 |
| 2 0 −4 | 1.5738 | 58.61 | 2 | 260.5 | 8.7 |
| 2 2 6 | 1.5732 | 58.63 | 2 | 263.6 | 8.9 |
| 4 4 0 | 1.5728 | 58.65 | 2 | 259.3 | 8.6 |
| 2 6 2 | 1.5724 | 58.67 | 2 | 262.1 | 8.7 |
| 3 −2 4 | 1.5628 | 59.06 | 2 | 155.0 | 3.0 |
| 2 −4 2 | 1.5627 | 59.07 | 2 | 155.1 | 3.0 |
| 3 −1 5 | 1.5626 | 59.07 | 2 | 158.2 | 3.1 |
| 1 −5 1 | 1.5623 | 59.08 | 2 | 156.6 | 3.1 |
| 2 0 6 | 1.5622 | 59.09 | 2 | 159.6 | 3.2 |
| 1 1 −5 | 1.5622 | 59.09 | 2 | 157.1 | 3.1 |
| 1 0 6 | 1.5621 | 59.09 | 2 | 157.9 | 3.1 |
| 2 2 −4 | 1.5621 | 59.09 | 2 | 156.4 | 3.1 |
| 3 4 −2 | 1.5616 | 59.11 | 2 | 155.0 | 3.0 |
| 1 6 0 | 1.5614 | 59.12 | 2 | 156.7 | 3.1 |
| 3 5 −1 | 1.5612 | 59.13 | 2 | 157.5 | 3.1 |
| 2 6 0 | 1.5611 | 59.13 | 2 | 158.4 | 3.1 |
| 0 4 −4 | 1.5465 | 59.75 | 2 | 374.2 | 17.1 |
| 4 −1 1 | 1.5342 | 60.27 | 2 | 264.7 | 8.4 |
| 4 1 −1 | 1.5338 | 60.29 | 2 | 264.9 | 8.4 |
| 0 3 5 | 1.5333 | 60.32 | 2 | 268.6 | 8.6 |
| 0 5 3 | 1.5331 | 60.32 | 2 | 267.9 | 8.6 |
| 4 3 5 | 1.5329 | 60.33 | 2 | 270.9 | 8.8 |
| 4 5 3 | 1.5323 | 60.36 | 2 | 270.3 | 8.7 |
| 2 −3 5 | 1.4247 | 65.46 | 2 | 228.9 | 5.2 |
| 1 −5 3 | 1.4245 | 65.47 | 2 | 228.5 | 5.2 |
| 1 −2 6 | 1.4245 | 65.47 | 2 | 229.9 | 5.3 |
| 1 3 −5 | 1.4243 | 65.48 | 2 | 229.4 | 5.3 |
| 1 6 −2 | 1.4239 | 65.50 | 2 | 228.8 | 5.2 |
| 2 5 −3 | 1.4239 | 65.50 | 2 | 228.9 | 5.2 |
| −3 3 1 | 1.4147 | 65.98 | 2 | 165.1 | 2.7 |
| −3 1 3 | 1.4145 | 65.99 | 2 | 165.6 | 2.7 |
| −2 4 2 | 1.4145 | 65.99 | 2 | 168.0 | 2.8 |
| −2 2 4 | 1.4144 | 66.00 | 2 | 168.5 | 2.8 |
| 5 2 4 | 1.4140 | 66.02 | 2 | 169.0 | 2.8 |
| 5 4 2 | 1.4135 | 66.04 | 2 | 168.8 | 2.8 |
| 2 4 6 | 1.4135 | 66.05 | 2 | 169.7 | 2.8 |
| 3 4 6 | 1.4134 | 66.05 | 2 | 172.1 | 2.9 |
| 2 6 4 | 1.4131 | 66.06 | 2 | 169.3 | 2.8 |
| 3 6 4 | 1.4129 | 66.07 | 2 | 171.6 | 2.9 |
| 4 −2 2 | 1.4099 | 66.24 | 2 | 195.3 | 3.7 |
| 4 2 −2 | 1.4091 | 66.27 | 2 | 195.3 | 3.7 |
| 0 2 6 | 1.4090 | 66.28 | 2 | 198.9 | 3.8 |
| 4 2 6 | 1.4089 | 66.29 | 2 | 193.4 | 3.6 |
| 0 6 2 | 1.4088 | 66.29 | 2 | 197.9 | 3.8 |
| 4 6 2 | 1.4079 | 66.34 | 2 | 192.9 | 3.6 |
| −4 1 1 | 1.3822 | 67.74 | 2 | 224.7 | 4.7 |
| 5 1 1 | 1.3820 | 67.75 | 2 | 224.2 | 4.7 |
| −1 4 4 | 1.3817 | 67.77 | 2 | 227.6 | 4.8 |
| 1 5 5 | 1.3811 | 67.80 | 2 | 230.0 | 4.9 |
| 5 4 4 | 1.3810 | 67.81 | 2 | 226.7 | 4.8 |
| 4 5 5 | 1.3807 | 67.82 | 2 | 229.6 | 4.9 |

### Limits

As a test, six supercells were drawn from the harmonic phonons' own distribution of displacements, with zero-point motion. This is the rms force that the harmonic constants miss in them, as a share of the whole, at the first of 100, 300 and 600 K where it passes 40%. A large share need not shift an element's mean frequency much.

| T (K) | All atoms of S5 | Cl | Mn | Fr |
| --- | --- | --- | --- | --- |
| 300 | 28% | 26% | 27% | 43% |

Texture, absorption, anomalous scattering and diffuse scattering are left out. No thermal expansion could be calculated for S5, so its cell is the static one, and a warm sample's lines would shift. For these phonons DFT's structure of S5 was relaxed afresh in PET-MAD, which changed it by −10.3% in volume and up to 0.11 Å in an atom's place. Only the thermal motion and expansion come from the result, which can differ from the search's structure too. For Fr in S5 43% of the rms force isn't harmonic at 300 K, so that element's motion is rough from there. No separate long-range electric term is added to the phonons, so the splitting of longitudinal from transverse optical modes is missing at Γ and rough near it. Fluorescence from Mn would raise the background at this wavelength (copper Kα₁). No neutron scattering length is tabulated for Fr in pymatgen, so there is no neutron pattern.

DFT did not finish relaxing S5, so its peaks' angles, and their shifts in PET-MAD's cell, are for a cell that isn't at DFT's minimum.

Relaxed in PET-MAD, S5 has the same structure as S46, with no atom over 0.03 Å from its counterpart. So the thermal motion and expansion here are that one structure's, and can't tell those polymorphs apart.

## Local structure and the atoms' vibrations of polymorph S5

The potential here is PET-MAD (pet-mad-s v1.6.0), an open one that learned r²SCAN and covers these elements. It has no spin–orbit coupling, and no bar covers that. Fr is given a mass of 223.02, and the heat and damage of radioactive decay are left out.

Total scattering and X-ray absorption fine structure see distances between atoms, blurred by vibration. Neighbours tend to move together, so the blur is less than their separate motions would give. For two atoms joined by the unit vector d, the mean square relative displacement is σ² = d·U₁·d + d·U₂·d − 2⟨(d·u₁)(d·u₂)⟩, where U is an atom's own mean square displacement and the last term is summed over all the phonons with their phases.

### Polymorph S5

The phonons are PET-MAD's, from a supercell of 200 atoms and a mesh of 12×12×12 wave vectors. Distances are those of its static structure, with no thermal expansion.

#### Near contacts

Each row is a set of contacts that symmetry makes equal, in the first shell of its two elements. Two elements are listed if their shortest distance is within 1.25 times the larger of their nearest-neighbour distances. A shell ends at the widest gap in their distances that begins within 1.35 times the shortest. σ² is in Å². The last column is the share of the two atoms' separate motion at 300 K that their moving together removes.

| Pair | Length (Å) | In the primitive cell | σ² at 20 K | σ² at 100 K | σ² at 200 K | σ² at 300 K | σ² at 450 K | σ² at 600 K | Correlation |
| --- | --- | --- | --- | --- | --- | --- | --- | --- | --- |
| Mn–Cl | 2.353 | 1 | 0.0031 | 0.0033 | 0.0044 | 0.0059 | 0.0083 | 0.0109 | 77% |
| Mn–Cl | 2.355 | 1 | 0.0031 | 0.0033 | 0.0044 | 0.0059 | 0.0084 | 0.0110 | 77% |
| Mn–Cl | 2.356 | 1 | 0.0031 | 0.0033 | 0.0044 | 0.0059 | 0.0083 | 0.0108 | 77% |
| Mn–Cl | 2.357 | 1 | 0.0031 | 0.0033 | 0.0044 | 0.0059 | 0.0083 | 0.0109 | 77% |
| Mn–Cl | 2.357 | 1 | 0.0031 | 0.0033 | 0.0044 | 0.0059 | 0.0083 | 0.0109 | 76% |
| Mn–Cl | 2.357 | 1 | 0.0031 | 0.0033 | 0.0044 | 0.0059 | 0.0084 | 0.0109 | 76% |
| Mn–Cl | 2.357 | 1 | 0.0031 | 0.0033 | 0.0044 | 0.0059 | 0.0083 | 0.0109 | 76% |
| Mn–Cl | 2.360 | 1 | 0.0031 | 0.0033 | 0.0044 | 0.0059 | 0.0083 | 0.0109 | 77% |
| Mn–Cl | 2.360 | 1 | 0.0031 | 0.0033 | 0.0044 | 0.0059 | 0.0083 | 0.0109 | 76% |
| Mn–Cl | 2.360 | 1 | 0.0031 | 0.0033 | 0.0044 | 0.0059 | 0.0083 | 0.0108 | 77% |
| Mn–Cl | 2.360 | 1 | 0.0031 | 0.0034 | 0.0045 | 0.0060 | 0.0085 | 0.0111 | 77% |
| Mn–Cl | 2.360 | 1 | 0.0031 | 0.0034 | 0.0045 | 0.0060 | 0.0085 | 0.0111 | 76% |
| Fr–Cl | 3.606 | 1 | 0.0044 | 0.0085 | 0.0153 | 0.0224 | 0.0333 | 0.0442 | 26% |
| Fr–Cl | 3.607 | 1 | 0.0043 | 0.0082 | 0.0147 | 0.0216 | 0.0320 | 0.0425 | 27% |
| Fr–Cl | 3.608 | 1 | 0.0045 | 0.0088 | 0.0158 | 0.0232 | 0.0345 | 0.0458 | 26% |
| Fr–Cl | 3.613 | 1 | 0.0044 | 0.0084 | 0.0150 | 0.0220 | 0.0326 | 0.0433 | 26% |
| Fr–Cl | 3.617 | 1 | 0.0044 | 0.0087 | 0.0157 | 0.0230 | 0.0342 | 0.0454 | 25% |
| Fr–Cl | 3.621 | 1 | 0.0045 | 0.0088 | 0.0159 | 0.0233 | 0.0345 | 0.0459 | 24% |
| Fr–Cl | 3.630 | 1 | 0.0053 | 0.0096 | 0.0174 | 0.0256 | 0.0380 | 0.0505 | 35% |
| Fr–Cl | 3.634 | 1 | 0.0055 | 0.0103 | 0.0188 | 0.0277 | 0.0411 | 0.0547 | 32% |
| Fr–Cl | 3.634 | 1 | 0.0054 | 0.0102 | 0.0185 | 0.0272 | 0.0405 | 0.0538 | 33% |
| Fr–Cl | 3.636 | 1 | 0.0053 | 0.0098 | 0.0177 | 0.0261 | 0.0387 | 0.0515 | 34% |
| Fr–Cl | 3.637 | 1 | 0.0054 | 0.0100 | 0.0182 | 0.0267 | 0.0397 | 0.0528 | 33% |
| Fr–Cl | 3.638 | 1 | 0.0044 | 0.0086 | 0.0155 | 0.0227 | 0.0337 | 0.0447 | 25% |
| Fr–Cl | 3.639 | 1 | 0.0054 | 0.0101 | 0.0183 | 0.0268 | 0.0399 | 0.0530 | 33% |
| Fr–Cl | 3.640 | 1 | 0.0054 | 0.0101 | 0.0184 | 0.0270 | 0.0401 | 0.0533 | 32% |
| Fr–Cl | 3.642 | 1 | 0.0054 | 0.0102 | 0.0185 | 0.0272 | 0.0404 | 0.0537 | 33% |
| Fr–Cl | 3.642 | 1 | 0.0053 | 0.0098 | 0.0178 | 0.0261 | 0.0388 | 0.0516 | 31% |
| Fr–Cl | 3.644 | 1 | 0.0045 | 0.0089 | 0.0161 | 0.0236 | 0.0350 | 0.0465 | 25% |
| Fr–Cl | 3.646 | 1 | 0.0054 | 0.0101 | 0.0183 | 0.0270 | 0.0401 | 0.0533 | 30% |
| Fr–Cl | 3.648 | 1 | 0.0044 | 0.0088 | 0.0158 | 0.0232 | 0.0344 | 0.0457 | 23% |
| Fr–Cl | 3.651 | 1 | 0.0055 | 0.0103 | 0.0187 | 0.0276 | 0.0410 | 0.0545 | 28% |
| Fr–Cl | 3.654 | 1 | 0.0044 | 0.0087 | 0.0157 | 0.0231 | 0.0343 | 0.0455 | 24% |
| Fr–Cl | 3.654 | 1 | 0.0045 | 0.0089 | 0.0161 | 0.0236 | 0.0350 | 0.0466 | 24% |
| Fr–Cl | 3.655 | 1 | 0.0044 | 0.0086 | 0.0154 | 0.0226 | 0.0335 | 0.0445 | 23% |
| Fr–Cl | 3.655 | 1 | 0.0054 | 0.0100 | 0.0181 | 0.0267 | 0.0396 | 0.0527 | 29% |
| Mn–Mn | 2.805 | 1 | 0.0034 | 0.0043 | 0.0068 | 0.0096 | 0.0140 | 0.0184 | 50% |
| Mn–Mn | 2.808 | 1 | 0.0034 | 0.0043 | 0.0068 | 0.0096 | 0.0140 | 0.0184 | 50% |
| Fr–Mn | 4.414 | 1 | 0.0033 | 0.0068 | 0.0124 | 0.0182 | 0.0270 | 0.0359 | 34% |
| Fr–Mn | 4.415 | 1 | 0.0033 | 0.0068 | 0.0125 | 0.0183 | 0.0272 | 0.0362 | 33% |
| Fr–Mn | 4.418 | 1 | 0.0035 | 0.0076 | 0.0139 | 0.0205 | 0.0306 | 0.0406 | 33% |
| Fr–Mn | 4.419 | 1 | 0.0034 | 0.0071 | 0.0130 | 0.0192 | 0.0285 | 0.0379 | 32% |
| Fr–Mn | 4.421 | 1 | 0.0035 | 0.0075 | 0.0137 | 0.0203 | 0.0301 | 0.0401 | 33% |
| Fr–Mn | 4.422 | 1 | 0.0034 | 0.0070 | 0.0127 | 0.0187 | 0.0278 | 0.0370 | 33% |
| Fr–Mn | 4.426 | 1 | 0.0034 | 0.0073 | 0.0134 | 0.0197 | 0.0293 | 0.0389 | 31% |
| Fr–Mn | 4.431 | 1 | 0.0034 | 0.0070 | 0.0128 | 0.0189 | 0.0281 | 0.0373 | 33% |
| Fr–Mn | 4.432 | 1 | 0.0035 | 0.0075 | 0.0138 | 0.0203 | 0.0302 | 0.0401 | 33% |
| Fr–Mn | 4.435 | 2 | 0.0035 | 0.0074 | 0.0137 | 0.0202 | 0.0301 | 0.0400 | 31% |
| Fr–Mn | 4.436 | 1 | 0.0034 | 0.0071 | 0.0129 | 0.0191 | 0.0283 | 0.0377 | 31% |

Where a shell is narrow, a measurement sees its thermal σ² and the static variance of its lengths added together. By kind, and split at any gap of over 0.2 Å, these are:

| Pair | Contacts in the primitive cell | Mean length (Å) | Static variance (Å²) | Thermal σ² at 20 K (Å²) | At 300 K | Range of lengths (Å) | Range of σ² at 300 K |
| --- | --- | --- | --- | --- | --- | --- | --- |
| Mn–Cl | 12 | 2.358 | 0.0000 | 0.0031 | 0.0059 | 2.353 to 2.360 | 0.0059 to 0.0060 |
| Fr–Cl | 24 | 3.635 | 0.0002 | 0.0049 | 0.0248 | 3.606 to 3.655 | 0.0216 to 0.0277 |
| Mn–Mn | 2 | 2.806 | 0.0000 | 0.0034 | 0.0096 | 2.805 to 2.808 | 0.0096 to 0.0096 |
| Fr–Mn | 12 | 4.425 | 0.0001 | 0.0034 | 0.0195 | 4.414 to 4.436 | 0.0182 to 0.0205 |

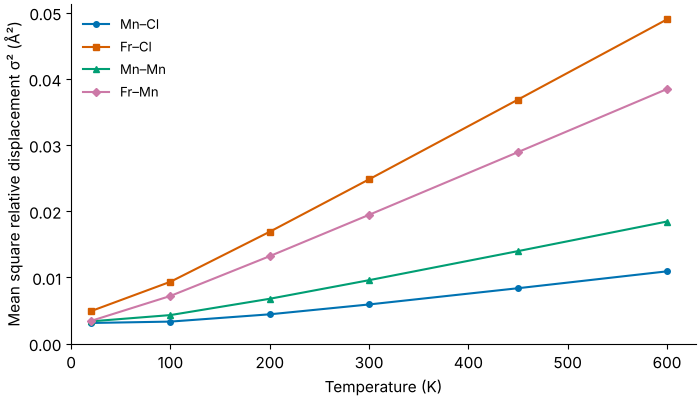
The mean σ² of each kind of near contact in S5. A stiff bond has a small value that rises slowly.

#### Pair distribution

Every pair within 13.5 Å adds a Gaussian of variance σ² at its distance. With ρᵢⱼ(r) the pairs of two elements per Å and per atom, each counted from both of its atoms, ρ the atoms per Å³ and w an element's weight, G(r) = Σ wᵢ·wⱼ·ρᵢⱼ(r)/(⟨w⟩²·r) − 4πr·ρ. Here ρ = 1/25.689. For X-rays w is taken as the atomic number. At 300 K, in 1/Å²:

| r (Å) | X-rays |
| --- | --- |
| 1.20 | −0.59 |
| 1.30 | −0.64 |
| 1.40 | −0.68 |
| 1.50 | −0.73 |
| 1.60 | −0.78 |
| 1.70 | −0.83 |
| 1.80 | −0.88 |
| 1.90 | −0.93 |
| 2.00 | −0.98 |
| 2.10 | −1.02 |
| 2.20 | −0.80 |
| 2.30 | 0.51 |
| 2.40 | 0.61 |
| 2.50 | −0.86 |
| 2.60 | −1.22 |
| 2.70 | −1.12 |
| 2.80 | −1.03 |
| 2.90 | −1.21 |
| 3.00 | −1.40 |
| 3.10 | −1.36 |
| 3.20 | −0.97 |
| 3.30 | −0.22 |
| 3.40 | 0.82 |
| 3.50 | 2.08 |
| 3.60 | 2.95 |
| 3.70 | 2.44 |
| 3.80 | 0.82 |
| 3.90 | −0.66 |
| 4.00 | −1.42 |
| 4.10 | −1.57 |
| 4.20 | −1.06 |
| 4.30 | 0.12 |
| 4.40 | 1.11 |
| 4.50 | 0.98 |
| 4.60 | 0.11 |
| 4.70 | −0.66 |
| 4.80 | −0.67 |
| 4.90 | 0.50 |
| 5.00 | 1.91 |
| 5.10 | 1.94 |
| 5.20 | 0.48 |
| 5.30 | −0.99 |
| 5.40 | −1.53 |
| 5.50 | −1.31 |
| 5.60 | −0.86 |
| 5.70 | −0.31 |
| 5.80 | 0.76 |
| 5.90 | 2.23 |
| 6.00 | 3.00 |
| 6.10 | 2.37 |
| 6.20 | 0.86 |
| 6.30 | −0.37 |
| 6.40 | −0.69 |
| 6.50 | −0.38 |
| 6.60 | −0.10 |
| 6.70 | −0.28 |
| 6.80 | −0.89 |
| 6.90 | −1.42 |
| 7.00 | −1.27 |
| 7.10 | −0.35 |
| 7.20 | 0.63 |
| 7.30 | 0.57 |
| 7.40 | −0.61 |
| 7.50 | −1.86 |
| 7.60 | −2.44 |
| 7.70 | −2.47 |
| 7.80 | −2.25 |
| 7.90 | −1.76 |
| 8.00 | −0.81 |

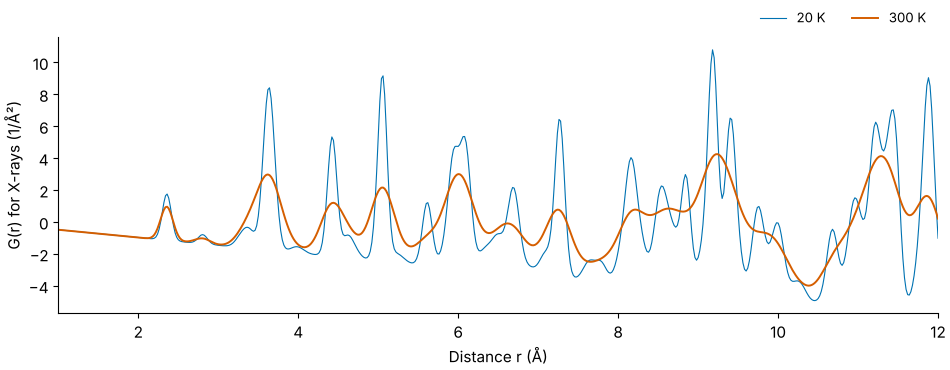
The reduced pair distribution function of S5 at 20 and 300 K, weighted for X-rays. The peaks' widths come from harmonic vibration alone, with no instrument's blur.

#### Kinetic energies and isotopes

An atom's kinetic energy K is half of its share of every mode's energy, and its mean force constant is its mass times its mean square angular frequency. K exceeds the classical 3kT/2 by an amount that, when hot, goes as the force constant over the mass, so among one element's sites the stiffest draws the heavy isotopes most. Modes too soft to count elsewhere are given their classical energy here. For a nominal isotope one unit heavier than the element's mean mass m, whether or not it has one, ln β = (K/kT − 3/2)/(m + 1), to first order in the mass. For the first site below at 300 K that is (41.374/25.852 − 1.5)/(35.45 + 1) = 2.76×10⁻³. Between two phases at equilibrium the difference of their 1000 ln β is the vibrational part of the fractionation, per thousand. In the heaviest elements the nucleus's size matters more.

| Element | Atoms | Nearest neighbour (Å) | K at 20 K (meV) | K at 300 K | K at 600 K | Force constant (N/m) | 1000 ln β at 300 K | At 600 K |
| --- | --- | --- | --- | --- | --- | --- | --- | --- |
| Cl | 1 | 2.357 | 16.440 | 41.374 | 78.872 | 74 | 2.76 | 0.70 |
| Cl | 1 | 2.353 | 16.620 | 41.415 | 78.893 | 76 | 2.80 | 0.71 |
| Cl | 1 | 2.357 | 16.556 | 41.398 | 78.885 | 75 | 2.78 | 0.70 |
| Cl | 1 | 2.356 | 16.581 | 41.409 | 78.890 | 75 | 2.79 | 0.71 |
| Cl | 1 | 2.355 | 16.451 | 41.370 | 78.870 | 74 | 2.75 | 0.70 |
| Cl | 1 | 2.357 | 16.557 | 41.392 | 78.882 | 75 | 2.77 | 0.70 |
| Mn | 1 | 2.353 | 19.752 | 42.525 | 79.465 | 167 | 2.59 | 0.66 |
| Mn | 1 | 2.355 | 19.791 | 42.542 | 79.474 | 168 | 2.60 | 0.66 |
| Fr | 1 | 3.606 | 5.063 | 38.988 | 77.661 | 37 | 0.04 | 0.01 |
| Fr | 1 | 3.608 | 5.023 | 38.984 | 77.659 | 36 | 0.04 | 0.01 |

### Limits

As a test, six supercells were drawn from the harmonic phonons' own distribution of displacements, with zero-point motion. This is the rms force that the harmonic constants miss in them, as a share of the whole, at the first of 100, 300 and 600 K where it passes 40%. A large share need not shift an element's mean frequency much.

| T (K) | All atoms of S5 | Cl | Mn | Fr |
| --- | --- | --- | --- | --- |
| 300 | 28% | 26% | 27% | 43% |

The motion is harmonic, so the peaks are symmetric. These values have no error bar of their own. For these phonons DFT's structure of S5 was relaxed afresh in PET-MAD, which changed it by −10.3% in volume and up to 0.11 Å in an atom's place. The phonons are those of the result, which can differ from the search's structure too. The potential has no spins, so magnetic order, its heat capacity and its coupling to the lattice are left out. For Fr in S5 43% of the rms force isn't harmonic at 300 K, so that element's motion is rough from there. No separate long-range electric term is added to the phonons, so the splitting of longitudinal from transverse optical modes is missing at Γ and rough near it. No neutron scattering length is tabulated for Fr in pymatgen, so no G(r) is given for neutrons.

Relaxed in PET-MAD, S5 has the same structure as S46, with no atom over 0.03 Å from its counterpart. So these values are that one structure's, and can't tell those polymorphs apart.

## Optical properties of FrMnCl3 in polymorph S5

It is one ordered structure, in space group P1.

#### Set-up

The cell has 20 atoms, and these vectors in Å, which fix the axes x, y and z and all fractional coordinates: a₁ = (7.3102, 0.0132, 0.0096); a₂ = (3.6371, 8.8586, 0.0118); a₃ = (3.6564, -0.2042, 8.8526). The ground state is that of r²SCAN+rVV10 in VASP, at 600 eV on a 4×3×3 mesh, with 180 valence electrons. A Hubbard U − J of 1.6 eV on the d shell of Mn is added, as calculated in VASP for this composition, chosen within the range tried to match HSE06's moment, and the structure is kept as it was relaxed, without a U and with the relaxation's own spins. The spins are in the lowest collinear order that was found for a cell of 20 atoms, with opposed sublattices.

```
       N       E                     dE             d eps       ncg     rms          rms(c)
DAV:   1     0.298390802189E+04    0.29839E+04   -0.80175E+04  9280   0.187E+03
DAV:   2     0.231953040277E+03   -0.27520E+04   -0.26693E+04 14960   0.103E+03
DAV:   3    -0.363738560262E+03   -0.59569E+03   -0.56127E+03 16316   0.527E+02
DAV:   4    -0.460437009435E+03   -0.96698E+02   -0.94340E+02 16360   0.274E+02
DAV:   5    -0.471459179694E+03   -0.11022E+02   -0.10814E+02 16304   0.121E+02
DAV:   6    -0.473332148322E+03   -0.18730E+01   -0.18436E+01 16112   0.363E+01    0.257E+01
DAV:   7    -0.419723391460E+03    0.53609E+02   -0.55087E+01 14968   0.870E+01    0.101E+01
DAV:   8    -0.418937697507E+03    0.78569E+00   -0.10530E+01 16048   0.353E+01    0.715E+00
DAV:   9    -0.418601027463E+03    0.33667E+00   -0.38541E+00 15248   0.264E+01    0.452E+00
DAV:  10    -0.418650879169E+03   -0.49852E-01   -0.98694E-01 14484   0.738E+00    0.275E+00
DAV:  11    -0.418707602152E+03   -0.56723E-01   -0.37683E-01 11928   0.151E+01    0.966E-01
DAV:  12    -0.418703499024E+03    0.41031E-02   -0.79643E-02 14788   0.533E+00    0.568E-01
DAV:  13    -0.418705516239E+03   -0.20172E-02   -0.25390E-02 16128   0.170E+00    0.316E-01
DAV:  14    -0.418706114841E+03   -0.59860E-03   -0.40199E-03 15736   0.658E-01    0.188E-01
DAV:  15    -0.418705949683E+03    0.16516E-03   -0.22215E-03 15440   0.709E-01    0.110E-01
DAV:  16    -0.418705937355E+03    0.12328E-04   -0.68110E-04 15260   0.238E-01    0.634E-02
DAV:  17    -0.418705682153E+03    0.25520E-03   -0.20401E-04 15008   0.210E-01    0.280E-02
DAV:  18    -0.418705679344E+03    0.28090E-05   -0.24925E-05  8052   0.671E-02
   1 F= -.41870568E+03 E0= -.41870568E+03  d E =-.184272E-26  mag=     0.0000
```

Its density was then held while many empty bands were found on other meshes. ε₂ is the sum of the squared dipoles of all the vertical transitions at each energy, integrated by tetrahedra, and ε₁ follows from it by the Kramers–Kronig relation. This treats electrons and holes as independent, so it has no excitons, no local fields and no transitions that need a phonon. These are the optical run's main settings.

```
ENCUT = 600
NBANDS = 259
ISMEAR = -5
SIGMA = 0.03
ISPIN = 2
LDAU = True
LDAUL = -1 2 -1
LDAUU = 0.0 1.6 0.0
METAGGA = R2SCAN
LUSE_VDW = True
BPARAM = 11.95
CPARAM = 0.0093
ICHARG = 11
LOPTICS = True
OMEGAMAX = 120
NEDOS = 12001
CSHIFT = 1e-06
```

#### Convergence

On the 3×2×2 mesh VASP's real part begins with the static tensor:

```
  frequency dependent      REAL DIELECTRIC FUNCTION (independent particle, no local field effects) density-density
     E(ev)        X           Y           Z          XY          YZ          ZX
    0.000000    3.176641    3.224473    3.225119   -0.000376    0.046718    0.000614
```

On the 4×3×3 mesh VASP's real part begins with the static tensor:

```
  frequency dependent      REAL DIELECTRIC FUNCTION (independent particle, no local field effects) density-density
     E(ev)        X           Y           Z          XY          YZ          ZX
    0.000000    3.175255    3.222282    3.224566   -0.000321    0.047160    0.000240
```

| Mesh | Distinct points | Bands | Complete to (eV) | Least direct gap (eV) | ε₁(0) along x | Along y | Along z | Mean |
| --- | --- | --- | --- | --- | --- | --- | --- | --- |
| 3×2×2 | 8 | 272 | 23.03 | 4.323 | 3.177 | 3.224 | 3.225 | 3.209 |
| 4×3×3 | 19 | 272 | 23.26 | 4.344 | 3.175 | 3.222 | 3.225 | 3.207 |

A run is complete up to its top band's lowest level, measured from the valence top. VASP rounds the number of bands up to suit its processors, so two meshes can have unlike numbers. The finer mesh is the one used from here on. As a check, the static limit was also summed directly from the dipoles at the mesh's points, as ε = 1 + (8π e²/V) Σ w r²/ΔE, where r² is the squared dipole as a mean over x, y and z, with e² = 14.400 eV Å, V = 572.55 Å³ and w each point's weight with its spins. That gives 3.209, against 3.207 from VASP. Up to 21 eV, where both runs are complete, this sum is 3.156 on the coarser mesh and 3.154 on the finer. The table shows how this sum and the oscillator strengths build up with the transitions' energy.

| Up to (eV) | ε₁(0) so far | Electrons' worth of strength |
| --- | --- | --- |
| 5 | 1.040 | 0.36 |
| 6 | 1.102 | 1.22 |
| 7 | 1.302 | 4.81 |
| 8 | 1.524 | 10.02 |
| 9 | 1.771 | 17.50 |
| 10 | 2.021 | 26.84 |
| 11 | 2.233 | 36.48 |
| 12 | 2.414 | 46.44 |
| 14 | 2.789 | 72.63 |
| 16 | 2.996 | 91.57 |
| 18 | 3.078 | 101.31 |
| 20 | 3.135 | 109.86 |
| 22 | 3.166 | 115.47 |
| 24 | 3.181 | 118.78 |
| 26 | 3.194 | 122.14 |
| 28 | 3.199 | 123.46 |
| 30 | 3.200 | 123.83 |
| all | 3.209 | 133.68 |

A complete set of bands would give about the cell's 180 electrons, so 46 are missing, all in transitions above 23.26 eV. One electron's strength at the energy ΔE adds (4π e² ħ²/mV)/ΔE² = 2.41 eV²/ΔE² to the static permittivity. So the permittivity here is too low, by at most 46 × 2.41/23.26² = 0.21, and by less as far as those transitions lie higher.

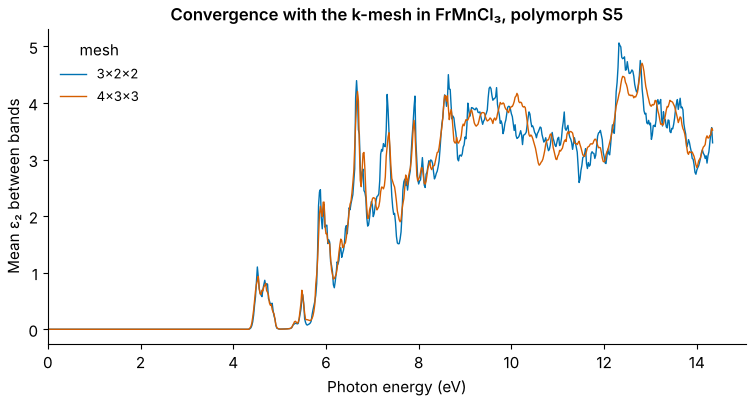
The mean ε₂ of transitions between bands on each k-mesh, as calculated, with no shift and no further smoothing.

#### The gap

The band edges were sought on the finer mesh and in a further run at the held density, at Γ and at the points where the band edges lay without a U. These are VASP's levels in eV round the gap, where the edges and the least direct gap lie.

```
 spin component 2
 k-point     1 :       0.0000    0.3333    0.3333
  band No.  band energies     occupation
     89       1.1879      1.00000
     90       1.2477      1.00000
     91       5.5921      0.00000
     92       5.7523      0.00000
 spin component 1
 k-point     1 :       0.0000    0.3333    0.3333
  band No.  band energies     occupation
     89       1.1927      1.00000
     90       1.1999      1.00000
     91       5.5864      0.00000
     92       5.7511      0.00000
```

So r²SCAN+rVV10+U has the valence top at (0, 0.333, 0.333), spin 2 and the conduction bottom at (0, 0.333, 0.333), spin 1, and its gap is 5.5864 − 1.2477 = 4.339 eV. The least direct gap is 4.344 eV, at (0, 0.333, 0.333), spin 2.

A semilocal functional tends to make gaps too narrow, so the levels were calculated again in the hybrid HSE06, with no U. A gap needs fewer k-points than a spectrum does. It was run at 500 eV on a 2×2×2 mesh, with the points where the band edges lay without a U added at no weight where the mesh lacks them. r²SCAN+U was run first with the same settings and no rVV10, to give the starting orbitals and a gap to compare with.

```
 spin component 1
 k-point     1 :       0.0000    0.0000    0.0000
  band No.  band energies     occupation
     89       1.1990      1.00000
     90       1.2048      1.00000
     91       5.6792      0.00000
     92       5.7405      0.00000
 k-point     2 :       0.5000    0.0000    0.0000
  band No.  band energies     occupation
     89       1.1259      1.00000
     90       1.1404      1.00000
     91       5.7434      0.00000
     92       5.8095      0.00000
 k-point     3 :       0.0000    0.5000    0.0000
  band No.  band energies     occupation
     89       1.2007      1.00000
     90       1.2116      1.00000
     91       5.6827      0.00000
     92       5.7489      0.00000
 k-point     4 :       0.5000    0.5000    0.0000
  band No.  band energies     occupation
     89       1.1848      1.00000
     90       1.1947      1.00000
     91       5.7137      0.00000
     92       5.7935      0.00000
 k-point     5 :       0.0000    0.0000    0.5000
  band No.  band energies     occupation
     89       1.1970      1.00000
     90       1.2075      1.00000
     91       5.6801      0.00000
     92       5.7458      0.00000
 k-point     6 :       0.5000    0.0000    0.5000
  band No.  band energies     occupation
     89       1.1774      1.00000
     90       1.2007      1.00000
     91       5.7134      0.00000
     92       5.7939      0.00000
 k-point     7 :       0.0000    0.5000    0.5000
  band No.  band energies     occupation
     89       1.1914      1.00000
     90       1.2055      1.00000
     91       5.5860      0.00000
     92       5.7906      0.00000
 k-point     8 :       0.5000    0.5000    0.5000
  band No.  band energies     occupation
     89       1.1251      1.00000
     90       1.1414      1.00000
     91       5.7432      0.00000
     92       5.8094      0.00000
 spin component 2
 k-point     1 :       0.0000    0.0000    0.0000
  band No.  band energies     occupation
     89       1.1971      1.00000
     90       1.2515      1.00000
     91       5.6991      0.00000
     92       5.7253      0.00000
 k-point     2 :       0.5000    0.0000    0.0000
  band No.  band energies     occupation
     89       1.1016      1.00000
     90       1.1697      1.00000
     91       5.7728      0.00000
     92       5.7822      0.00000
 k-point     3 :       0.0000    0.5000    0.0000
  band No.  band energies     occupation
     89       1.1419      1.00000
     90       1.2550      1.00000
     91       5.7090      0.00000
     92       5.7183      0.00000
 k-point     4 :       0.5000    0.5000    0.0000
  band No.  band energies     occupation
     89       1.1813      1.00000
     90       1.2128      1.00000
     91       5.7254      0.00000
     92       5.7922      0.00000
 k-point     5 :       0.0000    0.0000    0.5000
  band No.  band energies     occupation
     89       1.1456      1.00000
     90       1.2583      1.00000
     91       5.7116      0.00000
     92       5.7215      0.00000
 k-point     6 :       0.5000    0.0000    0.5000
  band No.  band energies     occupation
     89       1.1854      1.00000
     90       1.2083      1.00000
     91       5.7246      0.00000
     92       5.7933      0.00000
 k-point     7 :       0.0000    0.5000    0.5000
  band No.  band energies     occupation
     89       1.1878      1.00000
     90       1.2516      1.00000
     91       5.5915      0.00000
     92       5.7924      0.00000
 k-point     8 :       0.5000    0.5000    0.5000
  band No.  band energies     occupation
     89       1.1012      1.00000
     90       1.1717      1.00000
     91       5.7719      0.00000
     92       5.7831      0.00000
```

Its gap is 5.5860 − 1.2583 = 4.328 eV, and its least direct gap among these few points 4.340 eV. The hybrid then took these settings and cycles.

```
ENCUT = 500
NBANDS = 112
ISPIN = 2
GGA = PE
LHFCALC = True
HFSCREEN = 0.20787
PRECFOCK = Fast
```

```
       N       E                     dE             d eps       ncg     rms          rms(c)
DAV:   1    -0.127011818002E+03   -0.12701E+03   -0.26519E+00  5448   0.143E+01    0.550E+00
DAV:   2    -0.127039758392E+03   -0.27940E-01   -0.21991E-01  6952   0.398E+00    0.530E+00
DAV:   3    -0.127040820110E+03   -0.10617E-02   -0.23638E-02  6584   0.185E+00    0.418E+00
DAV:   4    -0.127040568547E+03    0.25156E-03   -0.45818E-03  3488   0.658E-01    0.316E+00
DAV:   5    -0.127040340443E+03    0.22810E-03   -0.28804E-03  4344   0.324E-01    0.236E+00
DAV:   6    -0.127040163357E+03    0.17709E-03   -0.51388E-04  3144   0.300E-01    0.177E+00
DAV:   7    -0.127040080948E+03    0.82408E-04   -0.66099E-04  3120   0.249E-01
   1 F= -.12704008E+03 E0= -.12704008E+03  d E =-.130565E-10  mag=     0.0000
```

These are its levels at every point that was run.

```
 spin component 1
 k-point     1 :       0.0000    0.0000    0.0000
  band No.  band energies     occupation
     89       0.5537      1.00000
     90       0.5596      1.00000
     91       5.9976      0.00000
     92       6.0859      0.00000
 k-point     2 :       0.5000    0.0000    0.0000
  band No.  band energies     occupation
     89       0.4718      1.00000
     90       0.4864      1.00000
     91       6.1246      0.00000
     92       6.1915      0.00000
 k-point     3 :       0.0000    0.5000    0.0000
  band No.  band energies     occupation
     89       0.5552      1.00000
     90       0.5659      1.00000
     91       6.0493      0.00000
     92       6.1153      0.00000
 k-point     4 :       0.5000    0.5000    0.0000
  band No.  band energies     occupation
     89       0.5367      1.00000
     90       0.5469      1.00000
     91       6.0858      0.00000
     92       6.1777      0.00000
 k-point     5 :       0.0000    0.0000    0.5000
  band No.  band energies     occupation
     89       0.5487      1.00000
     90       0.5592      1.00000
     91       6.0462      0.00000
     92       6.1115      0.00000
 k-point     6 :       0.5000    0.0000    0.5000
  band No.  band energies     occupation
     89       0.5287      1.00000
     90       0.5532      1.00000
     91       6.0853      0.00000
     92       6.1782      0.00000
 k-point     7 :       0.0000    0.5000    0.5000
  band No.  band energies     occupation
     89       0.5429      1.00000
     90       0.5570      1.00000
     91       5.9236      0.00000
     92       6.1751      0.00000
 k-point     8 :       0.5000    0.5000    0.5000
  band No.  band energies     occupation
     89       0.4707      1.00000
     90       0.4878      1.00000
     91       6.1244      0.00000
     92       6.1914      0.00000
 spin component 2
 k-point     1 :       0.0000    0.0000    0.0000
  band No.  band energies     occupation
     89       0.5520      1.00000
     90       0.6040      1.00000
     91       6.0000      0.00000
     92       6.0950      0.00000
 k-point     2 :       0.5000    0.0000    0.0000
  band No.  band energies     occupation
     89       0.4487      1.00000
     90       0.5139      1.00000
     91       6.1545      0.00000
     92       6.1635      0.00000
 k-point     3 :       0.0000    0.5000    0.0000
  band No.  band energies     occupation
     89       0.4943      1.00000
     90       0.6055      1.00000
     91       6.0751      0.00000
     92       6.0839      0.00000
 k-point     4 :       0.5000    0.5000    0.0000
  band No.  band energies     occupation
     89       0.5324      1.00000
     90       0.5634      1.00000
     91       6.0959      0.00000
     92       6.1767      0.00000
 k-point     5 :       0.0000    0.0000    0.5000
  band No.  band energies     occupation
     89       0.5008      1.00000
     90       0.6114      1.00000
     91       6.0784      0.00000
     92       6.0880      0.00000
 k-point     6 :       0.5000    0.0000    0.5000
  band No.  band energies     occupation
     89       0.5363      1.00000
     90       0.5588      1.00000
     91       6.0951      0.00000
     92       6.1780      0.00000
 k-point     7 :       0.0000    0.5000    0.5000
  band No.  band energies     occupation
     89       0.5388      1.00000
     90       0.6018      1.00000
     91       5.9281      0.00000
     92       6.1772      0.00000
 k-point     8 :       0.5000    0.5000    0.5000
  band No.  band energies     occupation
     89       0.4481      1.00000
     90       0.5164      1.00000
     91       6.1533      0.00000
     92       6.1648      0.00000
```

The valence top lies at (0, 0, 0.5) in spin 2 and the conduction bottom at (0, 0.5, 0.5) in spin 1, so the gap is 5.9236 − 0.6114 = 5.312 eV. Among these points the least direct gap is 5.326 eV, at (0, 0.5, 0.5). At the same settings the hybrid thus changes the gap by +0.984 eV. Those settings, with no rVV10, a lower cutoff and fewer points, take the gap from r²SCAN+rVV10+U's 4.339 to 4.328 eV, which no error bar here covers. Against the gap of the spectrum's own bands, HSE06's lies 5.3122 − 4.3387 = 0.9735 eV higher. Moving all their empty levels up by that puts their least direct gap at 4.344 + 0.973 = 5.32 eV.

These are the gaps within each spin, from the levels of those two runs.

| Spin | r²SCAN+U (eV) | HSE06 (eV) | Change |
| --- | --- | --- | --- |
| 1 | 4.375 | 5.358 | +0.983 |
| 2 | 4.333 | 5.317 | +0.984 |

For an error bar both were run again on a 2×1×1 mesh. First r²SCAN+U, then HSE06:

```
 spin component 2
 k-point     1 :       0.0000    0.0000    0.0000
  band No.  band energies     occupation
     89       1.1969      1.00000
     90       1.2510      1.00000
     91       5.6974      0.00000
     92       5.7233      0.00000
 spin component 1
 k-point     1 :       0.0000    0.0000    0.0000
  band No.  band energies     occupation
     89       1.1990      1.00000
     90       1.2047      1.00000
     91       5.6767      0.00000
     92       5.7382      0.00000
```

```
 spin component 2
 k-point     1 :       0.0000    0.0000    0.0000
  band No.  band energies     occupation
     89       0.5470      1.00000
     90       0.6013      1.00000
     91       6.0052      0.00000
     92       6.0947      0.00000
 spin component 1
 k-point     1 :       0.0000    0.0000    0.0000
  band No.  band energies     occupation
     89       0.5493      1.00000
     90       0.5573      1.00000
     91       6.0022      0.00000
     92       6.0870      0.00000
```

Here the gaps are 5.6767 − 1.2510 = 4.426 eV and 6.0022 − 0.6013 = 5.401 eV, so the hybrid's change is +0.975 eV. HSE06's gaps on the two meshes differ by |5.3122 − 5.4009| = 0.0887 eV.

r²SCAN+U was also run with spinors and spin–orbit coupling, self-consistently on a 2×2×2 mesh with the points where the band edges lay without a U added, and with the spins along z. Without the coupling it gave edges that are already printed above. These are the edges with it, where each level holds one electron.

```
 k-point     5 :       0.0000    0.0000    0.5000
  band No.  band energies     occupation
    177       1.1488      1.00000
    178       1.2009      1.00000
    179       1.2111      1.00000
    180       1.2627      1.00000
    181       5.6803      0.00000
    182       5.7120      0.00000
    183       5.7222      0.00000
    184       5.7472      0.00000
 k-point     7 :       0.0000    0.5000    0.5000
  band No.  band energies     occupation
    177       1.1915      1.00000
    178       1.1971      1.00000
    179       1.2086      1.00000
    180       1.2565      1.00000
    181       5.5871      0.00000
    182       5.5930      0.00000
    183       5.7868      0.00000
    184       5.7961      0.00000
```

The gap goes from 5.5860 − 1.2583 = 4.328 eV to 5.5871 − 1.2627 = 4.324 eV, a change of -0.003 eV. Added to HSE06's gap, that gives 5.31 eV. The spectrum below leaves the coupling out.

#### Which transitions are allowed

A transition's oscillator strength along an axis is f = ΔE |r|² / (ħ²/2m), with r the dipole between its two states, read from VASP's file WAVEDER. It is added up over degenerate levels, for one spin. ħ²/2m is 3.810 eV Å². Here and below, physical constants are CODATA's. V1 is the highest filled band and C1 the lowest empty one. Here a transition counts as allowed if f reaches 0.05 along some axis, as forbidden if it stays under 0.001, and as weak in between. These are the lowest at the points of the further run, among those from at most the 11 highest filled bands to at most the 7 lowest empty ones, with r²SCAN+rVV10+U's own energies.

At (0, 0.333, 0.333):

| ΔE (eV) | Spin | From | To | r² along x, y, z (Å²) | f along x | f along y | f along z | Kind |
| --- | --- | --- | --- | --- | --- | --- | --- | --- |
| 4.344 | 2 | V1 (Mn d 62% and Cl p 38%) | C1 (Mn d 94%) | 0.0915, 0.0050, 0.0054 | 0.1044 | 0.0057 | 0.0062 | allowed |
| 4.386 | 1 | V1 (Mn d 61% and Cl p 38%) | C1 (Mn d 94%) | 0.0618, 0.0036, 0.0036 | 0.0711 | 0.0041 | 0.0041 | allowed |
| 4.394 | 1 | V2 (Mn d 61% and Cl p 38%) | C1 (Mn d 94%) | 0.1077, 0.0336, 0.0310 | 0.1242 | 0.0387 | 0.0358 | allowed |
| 4.404 | 2 | V2 (Mn d 61% and Cl p 38%) | C1 (Mn d 94%) | 0.0099, 0.0986, 0.0935 | 0.0114 | 0.1140 | 0.1081 | allowed |
| 4.407 | 1 | V3 (Mn d 61% and Cl p 38%) | C1 (Mn d 94%) | 0.0349, 0.0675, 0.0619 | 0.0404 | 0.0781 | 0.0716 | allowed |
| 4.460 | 2 | V3 (Mn d 61% and Cl p 39%) | C1 (Mn d 94%) | 0.1080, 0.0006, 0.0007 | 0.1264 | 0.0007 | 0.0008 | allowed |
| 4.505 | 2 | V1 (Mn d 62% and Cl p 38%) | C2 (Mn d 96%) | 0.0233, 0.0000, 0.0001 | 0.0275 | 0.0000 | 0.0001 | weak |
| 4.551 | 1 | V1 (Mn d 61% and Cl p 38%) | C2 (Mn d 96%) | 0.0277, 0.0000, 0.0006 | 0.0331 | 0.0000 | 0.0008 | weak |
| 4.554 | 2 | V1 (Mn d 62% and Cl p 38%) | C3+4 (Mn d 97%) | 0.0018, 0.0095, 0.0222 | 0.0022 | 0.0113 | 0.0266 | weak |
| 4.558 | 1 | V2 (Mn d 61% and Cl p 38%) | C2 (Mn d 96%) | 0.0086, 0.0001, 0.0045 | 0.0103 | 0.0001 | 0.0054 | weak |
| 4.564 | 2 | V2 (Mn d 61% and Cl p 38%) | C2 (Mn d 96%) | 0.0005, 0.0002, 0.0002 | 0.0006 | 0.0003 | 0.0002 | forbidden |
| 4.572 | 1 | V3 (Mn d 61% and Cl p 38%) | C2 (Mn d 96%) | 0.0076, 0.0001, 0.0108 | 0.0091 | 0.0001 | 0.0130 | weak |

At Γ:

| ΔE (eV) | Spin | From | To | r² along x, y, z (Å²) | f along x | f along y | f along z | Kind |
| --- | --- | --- | --- | --- | --- | --- | --- | --- |
| 4.429 | 2 | V1 (Mn d 62% and Cl p 37%) | C1 (Mn d 91%) | 0.0011, 0.0000, 0.0000 | 0.0013 | 0.0000 | 0.0000 | weak |
| 4.458 | 1 | V1 (Mn d 61% and Cl p 38%) | C1 (Mn d 93%) | 0.0041, 0.0000, 0.0000 | 0.0048 | 0.0000 | 0.0000 | weak |
| 4.461 | 2 | V1 (Mn d 62% and Cl p 37%) | C2 (Mn d 94%) | 0.0764, 0.0000, 0.0001 | 0.0894 | 0.0000 | 0.0001 | allowed |
| 4.465 | 1 | V2 (Mn d 61% and Cl p 38%) | C1 (Mn d 93%) | 0.0156, 0.0000, 0.0000 | 0.0183 | 0.0000 | 0.0000 | weak |
| 4.482 | 1 | V3 (Mn d 62% and Cl p 38%) | C1 (Mn d 93%) | 0.0338, 0.0000, 0.0000 | 0.0397 | 0.0000 | 0.0000 | weak |
| 4.484 | 2 | V2 (Mn d 61% and Cl p 38%) | C1 (Mn d 91%) | 0.0000, 0.0000, 0.0000 | 0.0000 | 0.0000 | 0.0000 | forbidden |
| 4.516 | 2 | V2 (Mn d 61% and Cl p 38%) | C2 (Mn d 94%) | 0.0016, 0.0001, 0.0004 | 0.0019 | 0.0001 | 0.0004 | weak |
| 4.519 | 1 | V1 (Mn d 61% and Cl p 38%) | C2 (Mn d 93%) | 0.0101, 0.0000, 0.0000 | 0.0120 | 0.0000 | 0.0000 | weak |
| 4.525 | 1 | V2 (Mn d 61% and Cl p 38%) | C2 (Mn d 93%) | 0.0397, 0.0000, 0.0000 | 0.0472 | 0.0000 | 0.0000 | weak |
| 4.543 | 1 | V3 (Mn d 62% and Cl p 38%) | C2 (Mn d 93%) | 0.0855, 0.0000, 0.0000 | 0.1019 | 0.0000 | 0.0000 | allowed |
| 4.547 | 2 | V3 (Mn d 61% and Cl p 38%) | C1 (Mn d 91%) | 0.0017, 0.0000, 0.0000 | 0.0020 | 0.0000 | 0.0000 | weak |
| 4.554 | 2 | V1 (Mn d 62% and Cl p 37%) | C3+4 (Mn d 95%) | 0.0000, 0.0001, 0.0001 | 0.0000 | 0.0001 | 0.0001 | forbidden |

The lowest transition, at (0, 0.333, 0.333), goes from Mn d 62% and Cl p 38% to Mn d 94%. It is allowed, with f = 0.104 along x.

#### The spectrum

These are rows of VASP's imaginary part, every 0.1 eV and then every 0.5, on the 4×3×3 mesh, from just under the gap, before any shift.

```
  frequency dependent IMAGINARY DIELECTRIC FUNCTION (independent particle, no local field effects) density-density
     E(ev)      X         Y         Z        XY        YZ        ZX
    4.100000    0.000000    0.000000    0.000000    0.000000    0.000000    0.000000
    4.200000    0.000000    0.000000    0.000000    0.000000    0.000000    0.000000
    4.300000    0.000000    0.000000    0.000000    0.000000    0.000000    0.000000
    4.400000    0.178822    0.068044    0.065374   -0.021332   -0.066572    0.023220
    4.500000    1.055765    0.697305    0.652743    0.022037   -0.668388   -0.015587
    4.600000    0.846374    0.456831    0.471191    0.029334   -0.183265   -0.008561
    4.700000    0.553217    0.921413    1.010768   -0.011583    0.646820    0.018297
    4.800000    0.107404    0.527840    0.627587   -0.000626    0.462257    0.013991
    4.900000    0.038690    0.217661    0.268544   -0.005432    0.216677   -0.005579
    5.000000    0.003420    0.006129    0.003957   -0.000210    0.003080   -0.000275
    5.100000    0.005746    0.002526    0.002494   -0.000473    0.000389   -0.000353
    5.200000    0.014495    0.005389    0.005846   -0.000851    0.000980   -0.001009
    5.300000    0.112482    0.095749    0.078522   -0.015439   -0.001769   -0.005167
    5.400000    0.088828    0.146018    0.131486   -0.004610    0.036321    0.007124
    5.500000    0.203949    0.693438    0.819360    0.025562    0.524089   -0.011787
    5.600000    0.106843    0.215044    0.184997    0.000315    0.072782    0.002240
    5.700000    0.220678    0.177124    0.172117    0.013168   -0.043751   -0.009339
    5.800000    0.659864    1.087707    1.109231    0.015140    0.300605    0.026452
    5.900000    1.210243    2.433016    2.445410   -0.022520    1.106464   -0.072921
    6.000000    1.219284    1.905134    1.901487    0.072578    0.596225    0.052978
    6.100000    1.137674    1.279714    1.252404   -0.011292    0.089356   -0.049586
    6.200000    0.970509    0.899747    0.924853    0.059650   -0.003807    0.014024
    6.300000    1.774680    1.335363    1.331160    0.010086   -0.473747   -0.024388
    6.400000    1.860285    1.332471    1.345547   -0.005869   -0.501410   -0.039910
    6.500000    2.424121    1.983462    1.878613   -0.015929   -0.461527   -0.008375
    6.600000    2.493471    2.916232    2.915775    0.165829    0.203973    0.136554
    6.700000    4.088388    4.075185    4.185072    0.097553   -0.261536    0.133790
    6.800000    2.670284    3.205823    3.534908   -0.126230    0.675067   -0.169475
    6.900000    1.828946    2.030302    1.986622   -0.058167    0.301830   -0.041960
    7.000000    2.083725    2.297141    2.501910    0.043129    0.266928    0.065663
    7.100000    1.949049    2.132313    2.210185    0.015340    0.357199    0.048517
    7.200000    2.252817    2.637459    2.653619   -0.014927   -0.020824    0.029260
    7.300000    2.691568    3.395110    3.214198    0.154436    0.423307    0.128656
    7.400000    2.453937    2.997588    3.151793   -0.048615    0.654548    0.017470
    7.500000    1.956854    2.621391    2.627766    0.022793    0.612852    0.010199
    7.600000    1.884248    1.896319    1.909918   -0.008683    0.226330   -0.027719
    7.700000    2.437804    2.553595    2.522819   -0.010431    0.250793   -0.027323
    7.800000    2.616671    2.870369    2.816333    0.071765    0.363056    0.049454
    7.900000    2.835752    4.008289    4.366919   -0.069828    1.186086   -0.113618
    8.000000    2.627626    2.701784    2.651655    0.042919    0.057436    0.030466
    8.100000    2.691713    2.716680    2.723304   -0.025847   -0.027366   -0.007470
    8.200000    2.438386    3.085401    2.993523   -0.013211    0.482392   -0.023051
    8.300000    2.490627    3.026982    3.070342   -0.075756    0.615117   -0.031061
    8.400000    2.968282    3.230771    3.209112   -0.033968    0.127782   -0.025562
    8.500000    3.705969    3.489626    3.502895   -0.028345    0.129619    0.007139
    8.600000    3.652762    4.175485    4.143439   -0.024122    0.658064   -0.030280
    8.700000    3.251916    4.179068    4.264642    0.097627    0.651470   -0.044958
    8.800000    3.308230    3.260977    3.247841    0.055963   -0.005163    0.007714
    8.900000    3.486017    3.277371    3.257237    0.038590   -0.468917    0.015606
    9.000000    3.922559    3.512776    3.481708    0.027582   -0.523230    0.027417
    9.100000    4.205434    3.633119    3.577484    0.015050   -0.586892   -0.010222
    9.200000    3.984765    3.485514    3.441348    0.003949   -0.596140    0.029147
    9.300000    4.085275    3.512415    3.451780   -0.002891   -0.608292   -0.002168
    9.400000    4.162197    3.667935    3.642612   -0.013475   -0.756586   -0.002225
    9.500000    4.275584    3.427486    3.371431    0.024762   -0.636555    0.019715
    9.600000    4.334680    3.295522    3.265444   -0.004013   -0.594434    0.017526
    9.700000    4.334628    3.561613    3.533540   -0.067701   -0.721067   -0.001812
    9.800000    4.260198    3.808981    3.869783   -0.038426   -0.560438   -0.093120
    9.900000    3.967818    3.867526    3.810685   -0.046405   -0.082398   -0.038237
   10.000000    3.959150    3.896743    3.929193    0.004520    0.023392    0.038292
   10.100000    4.366972    3.997068    3.992129    0.007334   -0.131910    0.014729
   10.200000    4.406196    3.845439    3.807186    0.014137   -0.663211   -0.002001
   10.300000    4.366944    3.690441    3.709596    0.063620   -0.883710    0.013681
   10.400000    3.774774    3.241694    3.208191    0.012074   -0.394877   -0.008348
   10.500000    3.547333    3.112795    3.114111   -0.010951   -0.216247   -0.017449
   10.600000    3.207401    2.749888    2.729192   -0.010043   -0.235538    0.015867
   10.700000    3.335956    2.952984    2.959400    0.034246   -0.178076    0.002865
   10.800000    3.235335    3.395957    3.398379    0.019706    0.030419    0.009357
   10.900000    3.040072    3.292035    3.305788   -0.009714    0.207669   -0.021751
   11.000000    2.904430    3.133264    3.185425   -0.130961    0.309814   -0.135862
   11.100000    3.042497    3.288107    3.258039   -0.009235    0.388115   -0.017886
   11.200000    3.253233    3.515604    3.538433   -0.030507    0.572776    0.006687
   11.300000    3.101228    3.641661    3.705829   -0.042982    0.237363   -0.036233
   11.400000    2.847618    3.493564    3.511287    0.059701    0.317593    0.060213
   11.500000    2.980176    3.316147    3.322161    0.053515    0.288023    0.033611
   11.600000    2.854656    3.212006    3.215116    0.055240    0.231935    0.060389
   11.700000    3.101044    3.368516    3.349727    0.110690    0.121208    0.067541
   11.800000    3.401225    3.330750    3.347965   -0.003929    0.057422   -0.049560
   11.900000    3.363016    3.138960    3.134260   -0.079357   -0.053423   -0.086666
   12.000000    3.114544    2.871563    2.898846   -0.038405   -0.196437   -0.034200
   12.100000    3.046668    3.325482    3.342997    0.004494    0.061343    0.006033
   12.200000    3.313412    3.755695    3.760164    0.055243    0.338224    0.088951
   12.300000    3.666003    4.252569    4.272419   -0.016632    0.577982   -0.044432
   12.400000    4.220724    4.589625    4.622302   -0.072108    0.486637   -0.141870
   12.500000    4.128271    4.333345    4.336658   -0.033548    0.197845   -0.035604
   12.600000    3.886655    4.249066    4.276290    0.070057    0.287820    0.087463
   12.700000    4.044667    4.173325    4.215397    0.075189    0.250759    0.101813
   12.800000    4.456903    4.785589    4.794719   -0.010436    0.308014   -0.017310
   12.900000    4.353415    4.258232    4.231907   -0.088479   -0.231412   -0.015375
   13.000000    4.096187    3.872333    3.860351    0.062609   -0.434724    0.088937
   13.100000    4.337123    3.912096    3.912659   -0.018981   -0.488021   -0.016588
   13.200000    3.980510    3.576408    3.569174   -0.074134   -0.089474   -0.040358
   13.300000    3.687394    3.710273    3.684184   -0.054680   -0.108063   -0.092761
   13.400000    4.132426    3.880109    3.913682   -0.001732    0.118286    0.024311
   13.500000    4.404077    3.756533    3.740157   -0.019898   -0.296018    0.014661
   13.600000    3.686712    3.618597    3.586863    0.063896   -0.269337   -0.006025
   13.700000    3.788527    3.441879    3.407387    0.016396   -0.365405    0.058130
   13.800000    3.414589    2.968464    2.954640    0.064507   -0.177610    0.053921
   13.900000    3.291241    3.056508    3.077892   -0.038503   -0.151932   -0.028125
   14.000000    3.007613    2.770729    2.774496   -0.089279   -0.161205   -0.092437
   14.100000    3.193637    3.058005    3.039262   -0.028159   -0.155584   -0.033585
   14.200000    3.326022    3.372318    3.377810   -0.047559   -0.107804   -0.055128
   14.300000    3.586252    3.345782    3.341454    0.015258   -0.399674    0.070246
   14.500000    2.947336    3.013911    3.031809    0.028615    0.355340    0.014343
   15.000000    2.399987    2.184756    2.174369   -0.000131   -0.089351    0.021487
   15.500000    2.131796    1.958731    1.957847   -0.040628    0.001403   -0.049490
   16.000000    1.436399    1.522015    1.539357    0.026008    0.155194    0.030127
   16.500000    1.188160    1.155862    1.146186   -0.023257   -0.024460   -0.015676
   17.000000    0.885268    1.081581    1.081297    0.018917    0.186015    0.017021
   17.500000    1.056301    1.091370    1.094699    0.005040    0.019646    0.021611
   18.000000    1.062351    1.077340    1.091778    0.000616    0.084763   -0.004169
   18.500000    0.753642    0.801340    0.807288    0.009530   -0.005232    0.013874
   19.000000    0.768805    0.791194    0.785614    0.005588   -0.007719    0.001626
   19.500000    1.015600    0.884236    0.877905    0.001727   -0.052855    0.003181
   20.000000    0.778820    0.820093    0.816057    0.006093   -0.009022    0.000453
   20.500000    0.636307    0.574640    0.571467   -0.001812    0.002681   -0.012623
   21.000000    0.620717    0.625234    0.617826    0.000931   -0.058791    0.007741
   21.500000    0.334948    0.350471    0.350382   -0.001987   -0.034166   -0.000861
   22.000000    0.324640    0.330253    0.333842   -0.000237    0.043104   -0.002349
   22.500000    0.301182    0.284539    0.286633   -0.009318   -0.002263   -0.009487
   23.000000    0.230806    0.236581    0.236061    0.005776    0.015118    0.006177
```

Every transition under 30 eV was moved up by the 0.973 eV that brings the gap to HSE06's, with its dipole kept, and ε₁ was found again. That takes the mean static permittivity from 3.21 to 3.01, with principal values from 2.98 to 3.06.

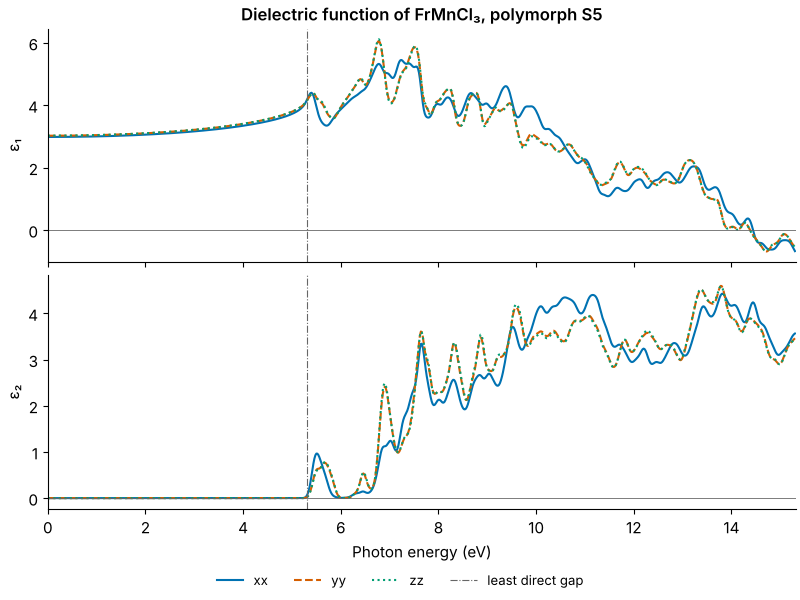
The real (top) and imaginary (bottom) diagonal parts of the dielectric tensor from independent transitions in r²SCAN+rVV10+U, moved up by 0.97 eV to HSE06's gap, smoothed by 0.05 eV.

The table gives the tensor that results, in the axes above, each value as a mean over 0.02 eV. The complex index is n + ik = √ε, the absorption coefficient is α = 4πk/λ, and the reflectance face on is |(√ε − 1)/(√ε + 1)|². In the table n, k and α are those of the mean of the tensor's diagonal, and R is the mean over its three principal polarisations.

| Energy (eV) | ε₁ xx | ε₁ yy | ε₁ zz | ε₁ xy | ε₁ xz | ε₁ yz | ε₂ xx | ε₂ yy | ε₂ zz | ε₂ xy | ε₂ xz | ε₂ yz | n | k | α (1/µm) | R (%) |
| --- | --- | --- | --- | --- | --- | --- | --- | --- | --- | --- | --- | --- | --- | --- | --- | --- |
| 0.0 | 2.98 | 3.02 | 3.03 | 0.00 | 0.00 | 0.04 | 0.00 | 0.00 | 0.00 | 0.00 | 0.00 | 0.00 | 1.735 | 0.000 | 0.00 | 7.2 |
| 0.5 | 2.99 | 3.03 | 3.03 | 0.00 | 0.00 | 0.04 | 0.00 | 0.00 | 0.00 | 0.00 | 0.00 | 0.00 | 1.736 | 0.000 | 0.00 | 7.2 |
| 1.0 | 3.00 | 3.04 | 3.04 | 0.00 | 0.00 | 0.04 | 0.00 | 0.00 | 0.00 | 0.00 | 0.00 | 0.00 | 1.740 | 0.000 | 0.00 | 7.3 |
| 1.5 | 3.02 | 3.07 | 3.07 | 0.00 | 0.00 | 0.04 | 0.00 | 0.00 | 0.00 | 0.00 | 0.00 | 0.00 | 1.747 | 0.000 | 0.00 | 7.4 |
| 2.0 | 3.06 | 3.10 | 3.10 | 0.00 | 0.00 | 0.04 | 0.00 | 0.00 | 0.00 | 0.00 | 0.00 | 0.00 | 1.757 | 0.000 | 0.00 | 7.5 |
| 2.5 | 3.10 | 3.15 | 3.15 | 0.00 | 0.00 | 0.05 | 0.00 | 0.00 | 0.00 | 0.00 | 0.00 | 0.00 | 1.770 | 0.000 | 0.00 | 7.7 |
| 3.0 | 3.16 | 3.21 | 3.21 | 0.00 | 0.00 | 0.05 | 0.00 | 0.00 | 0.00 | 0.00 | 0.00 | 0.00 | 1.788 | 0.000 | 0.00 | 8.0 |
| 3.5 | 3.24 | 3.29 | 3.30 | 0.00 | 0.00 | 0.05 | 0.00 | 0.00 | 0.00 | 0.00 | 0.00 | 0.00 | 1.810 | 0.000 | 0.00 | 8.3 |
| 4.0 | 3.34 | 3.40 | 3.41 | 0.00 | 0.00 | 0.06 | 0.00 | 0.00 | 0.00 | 0.00 | 0.00 | 0.00 | 1.840 | 0.000 | 0.00 | 8.7 |
| 4.4 | 3.45 | 3.52 | 3.52 | 0.00 | 0.00 | 0.07 | 0.00 | 0.00 | 0.00 | 0.00 | 0.00 | 0.00 | 1.870 | 0.000 | 0.00 | 9.2 |
| 4.5 | 3.49 | 3.55 | 3.56 | 0.00 | 0.00 | 0.07 | 0.00 | 0.00 | 0.00 | 0.00 | 0.00 | 0.00 | 1.879 | 0.000 | 0.00 | 9.3 |
| 4.6 | 3.52 | 3.59 | 3.59 | 0.00 | 0.00 | 0.07 | 0.00 | 0.00 | 0.00 | 0.00 | 0.00 | 0.00 | 1.889 | 0.000 | 0.00 | 9.5 |
| 4.7 | 3.56 | 3.63 | 3.64 | 0.00 | 0.00 | 0.07 | 0.00 | 0.00 | 0.00 | 0.00 | 0.00 | 0.00 | 1.900 | 0.000 | 0.00 | 9.6 |
| 4.8 | 3.61 | 3.68 | 3.68 | 0.00 | 0.00 | 0.07 | 0.00 | 0.00 | 0.00 | 0.00 | 0.00 | 0.00 | 1.912 | 0.000 | 0.00 | 9.8 |
| 4.9 | 3.66 | 3.73 | 3.73 | 0.00 | 0.00 | 0.07 | 0.00 | 0.00 | 0.00 | 0.00 | 0.00 | 0.00 | 1.925 | 0.000 | 0.00 | 10.0 |
| 5.0 | 3.72 | 3.79 | 3.79 | 0.00 | 0.00 | 0.07 | 0.00 | 0.00 | 0.00 | 0.00 | 0.00 | 0.00 | 1.941 | 0.000 | 0.00 | 10.2 |
| 5.1 | 3.80 | 3.86 | 3.87 | 0.00 | 0.00 | 0.07 | 0.00 | 0.00 | 0.00 | 0.00 | 0.00 | 0.00 | 1.960 | 0.000 | 0.00 | 10.5 |
| 5.2 | 3.91 | 3.96 | 3.96 | 0.00 | 0.00 | 0.05 | 0.00 | 0.00 | 0.00 | 0.00 | 0.00 | 0.00 | 1.985 | 0.000 | 0.00 | 10.9 |
| 5.3 | 4.11 | 4.11 | 4.11 | 0.00 | 0.01 | 0.00 | 0.00 | 0.00 | 0.00 | 0.00 | 0.00 | 0.00 | 2.028 | 0.000 | 0.00 | 11.5 |
| 5.4 | 4.57 | 4.43 | 4.42 | 0.02 | -0.02 | -0.17 | 0.43 | 0.17 | 0.16 | -0.01 | 0.01 | -0.17 | 2.116 | 0.060 | 3.30 | 12.9 |
| 5.5 | 3.94 | 4.22 | 4.24 | 0.00 | 0.00 | 0.30 | 1.10 | 0.80 | 0.76 | 0.03 | -0.02 | -0.76 | 2.044 | 0.216 | 12.04 | 12.6 |
| 5.6 | 3.43 | 4.18 | 4.22 | -0.03 | 0.01 | 0.89 | 0.80 | 0.66 | 0.61 | 0.00 | 0.01 | 0.05 | 1.993 | 0.173 | 9.79 | 11.2 |
| 5.7 | 3.30 | 3.78 | 3.77 | 0.00 | 0.01 | 0.22 | 0.46 | 0.77 | 0.79 | -0.01 | 0.00 | 0.37 | 1.909 | 0.176 | 10.18 | 10.1 |
| 5.8 | 3.47 | 3.61 | 3.58 | 0.00 | -0.01 | 0.11 | 0.07 | 0.56 | 0.60 | 0.00 | 0.00 | 0.51 | 1.888 | 0.109 | 6.39 | 9.8 |
| 5.9 | 3.70 | 3.61 | 3.59 | 0.00 | 0.00 | -0.11 | 0.02 | 0.08 | 0.09 | 0.00 | -0.01 | 0.07 | 1.906 | 0.017 | 0.99 | 9.7 |
| 6.0 | 3.87 | 3.95 | 3.96 | 0.00 | 0.00 | 0.07 | 0.00 | 0.00 | 0.00 | 0.00 | 0.00 | 0.00 | 1.982 | 0.001 | 0.04 | 10.8 |
| 6.1 | 4.02 | 4.16 | 4.17 | 0.00 | 0.00 | 0.14 | 0.01 | 0.00 | 0.00 | 0.00 | 0.00 | 0.00 | 2.029 | 0.001 | 0.06 | 11.5 |
| 6.2 | 4.18 | 4.38 | 4.39 | 0.00 | 0.00 | 0.20 | 0.03 | 0.01 | 0.01 | 0.00 | 0.00 | 0.00 | 2.078 | 0.004 | 0.22 | 12.3 |
| 6.3 | 4.28 | 4.61 | 4.63 | 0.02 | 0.00 | 0.29 | 0.12 | 0.13 | 0.15 | -0.01 | -0.01 | -0.02 | 2.123 | 0.032 | 2.03 | 12.9 |
| 6.4 | 4.43 | 5.00 | 5.01 | 0.00 | 0.00 | 0.55 | 0.11 | 0.28 | 0.28 | -0.01 | 0.00 | 0.16 | 2.195 | 0.051 | 3.33 | 14.0 |
| 6.5 | 4.47 | 4.43 | 4.43 | -0.01 | 0.01 | -0.05 | 0.11 | 0.49 | 0.57 | -0.01 | -0.03 | 0.40 | 2.110 | 0.093 | 6.10 | 12.9 |
| 6.6 | 4.80 | 4.92 | 4.93 | 0.00 | 0.00 | 0.14 | 0.12 | 0.19 | 0.18 | 0.00 | 0.00 | 0.05 | 2.210 | 0.036 | 2.44 | 14.2 |
| 6.7 | 5.19 | 5.66 | 5.68 | 0.00 | 0.01 | 0.47 | 0.31 | 0.25 | 0.23 | 0.01 | 0.00 | -0.05 | 2.348 | 0.057 | 3.84 | 16.2 |
| 6.8 | 5.46 | 6.34 | 6.43 | -0.02 | -0.04 | 1.03 | 0.83 | 1.61 | 1.64 | -0.03 | -0.02 | 0.74 | 2.480 | 0.274 | 18.89 | 18.4 |
| 6.9 | 4.92 | 5.09 | 5.11 | 0.02 | 0.05 | 0.17 | 0.99 | 2.56 | 2.67 | -0.03 | -0.03 | 1.52 | 2.290 | 0.453 | 31.68 | 17.4 |
| 7.0 | 5.02 | 4.05 | 4.03 | -0.05 | -0.01 | -0.84 | 1.35 | 1.78 | 1.81 | 0.03 | 0.04 | 0.48 | 2.125 | 0.388 | 27.51 | 14.7 |
| 7.1 | 4.78 | 4.13 | 4.12 | 0.02 | 0.03 | -0.66 | 0.97 | 1.06 | 1.05 | -0.03 | -0.01 | 0.03 | 2.099 | 0.244 | 17.58 | 13.1 |
| 7.2 | 5.55 | 4.87 | 4.82 | -0.02 | 0.01 | -0.68 | 1.18 | 0.91 | 0.92 | 0.03 | 0.03 | -0.17 | 2.265 | 0.221 | 16.16 | 15.3 |
| 7.3 | 5.28 | 5.09 | 5.08 | -0.03 | 0.00 | -0.27 | 1.88 | 1.42 | 1.45 | -0.02 | -0.02 | -0.52 | 2.296 | 0.345 | 25.55 | 16.4 |
| 7.4 | 5.43 | 5.49 | 5.41 | 0.01 | 0.03 | 0.06 | 1.95 | 1.39 | 1.34 | 0.01 | -0.02 | -0.51 | 2.357 | 0.331 | 24.81 | 17.2 |
| 7.5 | 5.05 | 5.91 | 5.92 | 0.02 | 0.07 | 0.55 | 2.38 | 2.21 | 2.09 | -0.04 | 0.03 | -0.33 | 2.417 | 0.461 | 35.03 | 18.8 |
| 7.6 | 5.46 | 5.82 | 5.87 | -0.03 | -0.07 | 0.34 | 3.32 | 3.33 | 3.42 | 0.12 | 0.14 | 0.31 | 2.485 | 0.675 | 52.02 | 21.1 |
| 7.7 | 3.33 | 3.53 | 3.54 | -0.10 | -0.15 | 0.52 | 3.03 | 3.06 | 3.08 | 0.06 | 0.06 | -0.07 | 2.011 | 0.759 | 59.24 | 16.7 |
| 7.8 | 3.54 | 3.69 | 3.54 | -0.07 | 0.07 | 0.04 | 2.47 | 3.24 | 3.38 | -0.17 | -0.19 | 0.56 | 2.036 | 0.744 | 58.82 | 16.6 |
| 7.9 | 3.96 | 4.03 | 4.03 | 0.06 | 0.07 | 0.16 | 1.84 | 2.13 | 2.08 | -0.09 | -0.04 | 0.35 | 2.061 | 0.489 | 39.14 | 14.2 |
| 8.0 | 4.09 | 4.18 | 4.06 | 0.07 | 0.03 | 0.12 | 2.19 | 2.40 | 2.39 | 0.07 | 0.07 | 0.28 | 2.101 | 0.553 | 44.84 | 15.3 |
| 8.1 | 4.09 | 4.41 | 4.38 | 0.03 | 0.00 | 0.00 | 1.93 | 2.23 | 2.28 | 0.03 | 0.04 | 0.33 | 2.132 | 0.504 | 41.37 | 15.3 |
| 8.2 | 4.26 | 4.44 | 4.43 | 0.04 | 0.04 | 0.29 | 2.31 | 2.56 | 2.63 | 0.04 | 0.02 | 0.04 | 2.169 | 0.576 | 47.88 | 16.4 |
| 8.3 | 4.01 | 4.40 | 4.50 | -0.14 | -0.08 | 0.65 | 2.67 | 3.59 | 3.62 | 0.09 | 0.16 | 0.78 | 2.204 | 0.746 | 62.80 | 18.4 |
| 8.4 | 3.56 | 3.33 | 3.31 | 0.03 | -0.03 | -0.19 | 2.29 | 2.76 | 2.89 | -0.02 | 0.02 | 0.60 | 1.963 | 0.674 | 57.39 | 15.1 |
| 8.5 | 3.82 | 3.24 | 3.26 | -0.01 | -0.04 | -0.43 | 1.89 | 2.35 | 2.38 | 0.02 | -0.01 | 0.48 | 1.941 | 0.568 | 48.97 | 13.8 |
| 8.6 | 4.33 | 4.16 | 4.13 | -0.01 | -0.04 | -0.20 | 1.94 | 2.04 | 2.00 | -0.02 | -0.05 | 0.24 | 2.105 | 0.473 | 41.25 | 14.7 |
| 8.7 | 4.36 | 4.25 | 4.35 | 0.03 | 0.02 | -0.11 | 2.55 | 2.73 | 2.85 | -0.01 | -0.03 | 0.29 | 2.170 | 0.624 | 55.00 | 16.9 |
| 8.8 | 4.20 | 4.55 | 4.50 | -0.05 | -0.04 | 0.19 | 2.64 | 3.08 | 2.96 | 0.06 | 0.01 | 0.55 | 2.202 | 0.658 | 58.64 | 17.5 |
| 8.9 | 3.84 | 3.16 | 3.03 | 0.00 | 0.05 | -0.79 | 2.60 | 3.64 | 3.83 | -0.04 | -0.05 | 0.86 | 2.010 | 0.835 | 75.32 | 18.3 |
| 9.0 | 4.14 | 3.62 | 3.59 | -0.06 | -0.01 | -0.56 | 2.73 | 2.73 | 2.70 | 0.01 | 0.02 | -0.05 | 2.055 | 0.662 | 60.39 | 15.9 |
| 9.1 | 3.83 | 3.73 | 3.69 | 0.00 | 0.00 | -0.03 | 2.57 | 2.58 | 2.58 | -0.03 | 0.02 | 0.17 | 2.037 | 0.632 | 58.33 | 15.3 |
| 9.2 | 4.03 | 3.87 | 3.98 | -0.04 | 0.02 | -0.13 | 2.38 | 3.18 | 3.22 | -0.02 | 0.03 | 0.60 | 2.108 | 0.694 | 64.70 | 17.0 |
| 9.3 | 4.52 | 3.84 | 3.77 | 0.01 | -0.01 | -0.60 | 2.61 | 2.99 | 3.06 | -0.07 | -0.03 | 0.55 | 2.122 | 0.681 | 64.17 | 17.2 |
| 9.4 | 4.71 | 3.94 | 3.93 | 0.03 | 0.02 | -0.51 | 3.14 | 3.18 | 3.14 | -0.01 | -0.03 | 0.03 | 2.173 | 0.726 | 69.20 | 18.0 |
| 9.5 | 4.17 | 4.23 | 4.25 | 0.01 | -0.02 | -0.06 | 3.84 | 3.80 | 3.80 | -0.05 | 0.00 | 0.27 | 2.224 | 0.857 | 82.51 | 20.1 |
| 9.6 | 3.45 | 3.21 | 3.24 | 0.10 | 0.02 | -0.48 | 3.62 | 4.23 | 4.34 | 0.04 | 0.01 | 0.69 | 2.066 | 0.983 | 95.66 | 20.5 |
| 9.7 | 3.69 | 2.56 | 2.48 | -0.03 | 0.05 | -1.04 | 3.16 | 3.90 | 4.00 | -0.01 | -0.02 | 0.64 | 1.950 | 0.945 | 92.93 | 19.7 |
| 9.8 | 4.01 | 2.82 | 2.74 | 0.02 | 0.02 | -1.39 | 3.50 | 3.28 | 3.31 | 0.03 | 0.03 | -0.20 | 1.978 | 0.850 | 84.40 | 18.4 |
| 9.9 | 4.01 | 3.19 | 3.11 | -0.01 | 0.01 | -0.84 | 3.58 | 3.44 | 3.40 | 0.05 | 0.02 | -0.43 | 2.040 | 0.851 | 85.42 | 18.2 |
| 10.0 | 3.82 | 2.97 | 2.93 | -0.04 | -0.01 | -0.73 | 4.04 | 3.56 | 3.51 | 0.01 | 0.02 | -0.57 | 2.020 | 0.916 | 92.88 | 18.8 |
| 10.1 | 3.45 | 2.86 | 2.84 | -0.02 | 0.00 | -0.58 | 4.24 | 3.69 | 3.64 | -0.01 | 0.01 | -0.61 | 1.996 | 0.966 | 98.91 | 19.3 |
| 10.2 | 3.20 | 2.72 | 2.71 | -0.01 | -0.02 | -0.39 | 3.95 | 3.46 | 3.41 | 0.00 | 0.02 | -0.58 | 1.935 | 0.931 | 96.29 | 18.3 |
| 10.3 | 3.23 | 2.81 | 2.81 | -0.02 | -0.02 | -0.38 | 4.16 | 3.61 | 3.55 | -0.01 | -0.01 | -0.64 | 1.967 | 0.959 | 100.16 | 19.0 |
| 10.4 | 2.99 | 2.51 | 2.52 | 0.01 | 0.01 | -0.17 | 4.14 | 3.64 | 3.62 | 0.00 | 0.01 | -0.78 | 1.913 | 0.993 | 104.66 | 19.1 |
| 10.5 | 2.93 | 2.53 | 2.56 | -0.01 | -0.01 | -0.01 | 4.29 | 3.44 | 3.42 | 0.04 | 0.02 | -0.59 | 1.904 | 0.976 | 103.82 | 18.7 |
| 10.6 | 2.63 | 2.70 | 2.70 | -0.06 | -0.05 | -0.06 | 4.39 | 3.40 | 3.37 | -0.02 | -0.01 | -0.72 | 1.905 | 0.976 | 104.87 | 18.8 |
| 10.7 | 2.40 | 2.81 | 2.85 | 0.00 | -0.04 | 0.21 | 4.33 | 3.69 | 3.66 | -0.05 | -0.01 | -0.74 | 1.926 | 1.011 | 109.61 | 19.7 |
| 10.8 | 2.16 | 2.50 | 2.46 | 0.01 | 0.02 | 0.48 | 4.28 | 3.86 | 3.85 | -0.07 | -0.08 | -0.46 | 1.874 | 1.066 | 116.73 | 20.4 |
| 10.9 | 2.19 | 2.29 | 2.34 | 0.05 | 0.07 | 0.35 | 3.94 | 3.81 | 3.77 | -0.04 | -0.02 | 0.02 | 1.835 | 1.047 | 115.63 | 19.7 |
| 11.0 | 2.33 | 2.19 | 2.19 | 0.04 | 0.02 | -0.06 | 4.04 | 3.88 | 3.92 | 0.00 | 0.04 | -0.03 | 1.840 | 1.073 | 119.62 | 20.1 |
| 11.1 | 2.05 | 1.89 | 1.84 | 0.03 | -0.01 | -0.31 | 4.41 | 4.04 | 4.03 | 0.02 | 0.02 | -0.15 | 1.804 | 1.153 | 129.68 | 21.5 |
| 11.2 | 1.65 | 1.64 | 1.65 | 0.04 | 0.01 | -0.16 | 4.43 | 3.76 | 3.75 | 0.03 | 0.00 | -0.75 | 1.725 | 1.154 | 130.97 | 21.0 |
| 11.3 | 1.13 | 1.39 | 1.37 | -0.02 | -0.04 | 0.44 | 4.20 | 3.57 | 3.51 | 0.04 | 0.00 | -0.79 | 1.624 | 1.158 | 132.63 | 21.0 |
| 11.4 | 1.19 | 1.50 | 1.53 | -0.04 | -0.02 | 0.58 | 3.84 | 3.24 | 3.20 | 0.00 | 0.00 | -0.31 | 1.599 | 1.072 | 123.86 | 19.4 |
| 11.5 | 1.06 | 1.49 | 1.51 | 0.00 | 0.02 | 0.43 | 3.46 | 3.03 | 3.02 | -0.01 | 0.00 | -0.23 | 1.549 | 1.022 | 119.17 | 18.1 |
| 11.6 | 1.32 | 1.91 | 1.94 | 0.02 | -0.01 | 0.51 | 3.23 | 2.78 | 2.77 | -0.01 | 0.02 | -0.20 | 1.600 | 0.915 | 107.59 | 16.2 |
| 11.7 | 1.38 | 2.27 | 2.29 | -0.01 | -0.02 | 0.60 | 3.39 | 3.10 | 3.10 | 0.02 | -0.01 | -0.15 | 1.694 | 0.944 | 111.90 | 17.4 |
| 11.8 | 1.25 | 2.04 | 2.06 | -0.01 | -0.01 | 0.70 | 3.23 | 3.51 | 3.51 | 0.05 | 0.05 | 0.23 | 1.679 | 1.016 | 121.56 | 18.6 |
| 11.9 | 1.28 | 1.68 | 1.68 | -0.05 | -0.06 | 0.35 | 3.01 | 3.19 | 3.19 | -0.04 | -0.05 | 0.12 | 1.587 | 0.986 | 118.90 | 17.3 |
| 12.0 | 1.58 | 1.99 | 1.99 | 0.05 | 0.03 | 0.42 | 2.98 | 3.17 | 3.19 | -0.07 | -0.08 | 0.29 | 1.654 | 0.941 | 114.46 | 16.7 |
| 12.1 | 1.62 | 2.04 | 2.08 | 0.02 | 0.03 | 0.32 | 3.09 | 3.40 | 3.37 | -0.02 | -0.02 | 0.45 | 1.690 | 0.972 | 119.22 | 17.4 |
| 12.2 | 1.51 | 1.87 | 1.93 | 0.01 | 0.00 | -0.01 | 3.42 | 3.48 | 3.54 | -0.01 | -0.03 | 0.36 | 1.684 | 1.033 | 127.73 | 18.6 |
| 12.3 | 1.27 | 1.62 | 1.62 | 0.10 | 0.08 | 0.10 | 3.01 | 3.63 | 3.69 | -0.01 | -0.01 | 0.25 | 1.621 | 1.062 | 132.34 | 18.9 |
| 12.4 | 1.63 | 1.52 | 1.50 | 0.04 | 0.02 | 0.03 | 2.91 | 3.45 | 3.47 | 0.06 | 0.04 | 0.37 | 1.608 | 1.019 | 128.02 | 17.9 |
| 12.5 | 1.58 | 1.42 | 1.41 | 0.02 | 0.03 | -0.11 | 2.96 | 3.22 | 3.19 | 0.04 | 0.04 | 0.24 | 1.568 | 0.996 | 126.21 | 17.3 |
| 12.6 | 1.84 | 1.67 | 1.66 | 0.01 | -0.01 | -0.15 | 2.96 | 3.27 | 3.27 | 0.06 | 0.06 | 0.17 | 1.632 | 0.970 | 123.89 | 17.1 |
| 12.7 | 1.87 | 1.55 | 1.59 | -0.07 | -0.09 | -0.12 | 3.17 | 3.33 | 3.34 | 0.09 | 0.05 | 0.11 | 1.635 | 1.003 | 129.04 | 17.8 |
| 12.8 | 1.70 | 1.47 | 1.47 | -0.08 | -0.06 | -0.13 | 3.39 | 3.31 | 3.33 | -0.02 | -0.08 | 0.04 | 1.617 | 1.034 | 134.12 | 18.3 |
| 12.9 | 1.52 | 1.50 | 1.51 | -0.02 | 0.01 | -0.08 | 3.38 | 3.08 | 3.08 | -0.09 | -0.09 | -0.10 | 1.587 | 1.003 | 131.14 | 17.5 |
| 13.0 | 1.59 | 2.05 | 2.05 | 0.05 | 0.07 | 0.22 | 3.09 | 2.96 | 2.99 | -0.01 | -0.01 | -0.13 | 1.652 | 0.912 | 120.23 | 16.1 |
| 13.1 | 1.87 | 2.24 | 2.24 | 0.03 | 0.05 | 0.35 | 3.07 | 3.44 | 3.45 | 0.02 | 0.02 | 0.14 | 1.739 | 0.954 | 126.67 | 17.4 |
| 13.2 | 2.08 | 2.27 | 2.27 | -0.04 | -0.06 | 0.33 | 3.43 | 3.88 | 3.90 | 0.03 | 0.07 | 0.47 | 1.809 | 1.032 | 138.13 | 19.2 |
| 13.3 | 2.01 | 1.96 | 1.95 | -0.05 | -0.07 | 0.01 | 3.71 | 4.38 | 4.41 | -0.03 | -0.06 | 0.68 | 1.815 | 1.149 | 154.90 | 21.3 |
| 13.4 | 1.69 | 1.32 | 1.28 | 0.02 | 0.06 | -0.40 | 4.25 | 4.57 | 4.56 | -0.05 | -0.12 | 0.38 | 1.749 | 1.275 | 173.17 | 23.9 |
| 13.5 | 1.24 | 1.04 | 1.03 | 0.06 | 0.12 | -0.24 | 4.05 | 4.22 | 4.22 | -0.03 | -0.02 | 0.20 | 1.645 | 1.265 | 173.10 | 23.5 |
| 13.6 | 1.33 | 0.96 | 0.96 | 0.04 | 0.05 | -0.30 | 3.89 | 4.21 | 4.25 | 0.10 | 0.10 | 0.27 | 1.634 | 1.260 | 173.66 | 23.4 |
| 13.7 | 1.41 | 1.09 | 1.04 | -0.06 | -0.05 | -0.38 | 4.12 | 4.27 | 4.30 | 0.06 | 0.08 | 0.26 | 1.669 | 1.267 | 175.89 | 23.6 |
| 13.8 | 1.03 | 0.46 | 0.41 | -0.11 | -0.06 | -0.68 | 4.52 | 4.77 | 4.76 | -0.07 | -0.09 | 0.25 | 1.638 | 1.430 | 200.02 | 27.4 |
| 13.9 | 0.59 | 0.01 | 0.00 | 0.08 | 0.07 | -0.64 | 4.28 | 4.14 | 4.14 | -0.02 | 0.02 | -0.32 | 1.483 | 1.413 | 199.04 | 27.9 |
| 14.0 | 0.57 | 0.14 | 0.14 | -0.05 | -0.06 | -0.39 | 4.13 | 3.86 | 3.87 | 0.05 | 0.06 | -0.52 | 1.457 | 1.357 | 192.55 | 26.4 |
| 14.1 | 0.26 | 0.02 | 0.00 | -0.07 | -0.06 | 0.10 | 4.23 | 3.91 | 3.90 | -0.06 | -0.03 | -0.36 | 1.433 | 1.400 | 200.10 | 27.2 |
| 14.2 | 0.15 | 0.09 | 0.06 | 0.02 | -0.04 | -0.05 | 3.89 | 3.50 | 3.49 | -0.06 | -0.05 | -0.13 | 1.365 | 1.328 | 191.16 | 25.8 |
| 14.3 | 0.40 | 0.29 | 0.31 | 0.06 | 0.07 | 0.03 | 3.75 | 3.84 | 3.82 | -0.02 | -0.06 | -0.02 | 1.441 | 1.320 | 191.34 | 25.2 |
| 14.4 | 0.28 | -0.05 | -0.09 | 0.02 | 0.03 | -0.35 | 4.25 | 3.93 | 3.94 | -0.02 | 0.02 | 0.00 | 1.430 | 1.413 | 206.26 | 27.8 |
| 14.5 | -0.49 | -0.25 | -0.26 | 0.06 | 0.01 | -0.24 | 4.15 | 3.81 | 3.79 | -0.03 | -0.02 | -0.40 | 1.342 | 1.460 | 214.54 | 29.7 |
| 14.6 | -0.35 | -0.41 | -0.41 | 0.01 | 0.05 | -0.13 | 3.78 | 3.69 | 3.69 | 0.06 | 0.02 | -0.27 | 1.294 | 1.437 | 212.72 | 29.4 |
| 14.7 | -0.57 | -0.70 | -0.69 | 0.03 | 0.02 | 0.06 | 3.76 | 3.38 | 3.33 | 0.06 | 0.09 | -0.37 | 1.203 | 1.451 | 216.17 | 30.9 |
| 14.8 | -0.60 | -0.51 | -0.47 | -0.09 | -0.08 | 0.11 | 3.42 | 2.96 | 2.95 | 0.05 | 0.04 | -0.14 | 1.146 | 1.356 | 203.46 | 28.8 |
| 14.9 | -0.63 | -0.45 | -0.45 | -0.10 | -0.09 | 0.08 | 3.15 | 3.04 | 3.06 | -0.09 | -0.07 | -0.11 | 1.142 | 1.348 | 203.60 | 28.7 |
| 15.0 | -0.30 | -0.20 | -0.22 | 0.02 | 0.02 | -0.01 | 3.13 | 2.83 | 2.82 | -0.06 | -0.07 | -0.23 | 1.161 | 1.261 | 191.73 | 25.8 |
| 15.1 | -0.31 | -0.10 | -0.08 | 0.03 | 0.04 | 0.07 | 3.24 | 3.17 | 3.16 | -0.01 | -0.02 | -0.15 | 1.231 | 1.296 | 198.34 | 26.0 |
| 15.2 | -0.35 | -0.35 | -0.38 | 0.03 | 0.07 | -0.02 | 3.42 | 3.40 | 3.40 | -0.04 | -0.04 | -0.16 | 1.238 | 1.376 | 211.94 | 28.2 |
| 15.3 | -0.78 | -0.62 | -0.63 | 0.00 | 0.00 | 0.37 | 3.58 | 3.52 | 3.52 | 0.01 | 0.05 | -0.40 | 1.210 | 1.463 | 226.93 | 30.9 |
| 15.5 | -0.81 | -0.92 | -0.93 | 0.06 | 0.04 | -0.12 | 3.19 | 3.13 | 3.14 | 0.02 | -0.03 | 0.26 | 1.093 | 1.443 | 226.65 | 32.3 |
| 16.0 | -1.26 | -1.19 | -1.18 | -0.09 | -0.08 | 0.07 | 2.32 | 2.11 | 2.11 | -0.03 | -0.01 | -0.08 | 0.800 | 1.361 | 220.67 | 37.1 |
| 16.5 | -1.28 | -1.18 | -1.18 | 0.04 | 0.05 | 0.04 | 1.99 | 1.86 | 1.87 | -0.02 | -0.02 | -0.01 | 0.724 | 1.319 | 220.52 | 38.5 |
| 17.0 | -1.16 | -0.89 | -0.89 | 0.00 | -0.01 | 0.15 | 1.36 | 1.51 | 1.52 | 0.02 | 0.03 | 0.18 | 0.624 | 1.171 | 201.80 | 38.2 |
| 17.5 | -0.76 | -0.62 | -0.61 | -0.01 | 0.00 | 0.10 | 1.07 | 1.11 | 1.11 | -0.03 | -0.02 | 0.01 | 0.556 | 0.985 | 174.73 | 34.5 |
| 18.0 | -0.42 | -0.44 | -0.44 | 0.02 | 0.02 | -0.11 | 0.88 | 1.06 | 1.07 | 0.03 | 0.02 | 0.14 | 0.573 | 0.875 | 159.63 | 29.3 |
| 18.5 | -0.33 | -0.31 | -0.30 | 0.02 | 0.00 | 0.04 | 1.07 | 1.09 | 1.10 | 0.01 | 0.02 | 0.04 | 0.640 | 0.850 | 159.39 | 25.0 |
| 19.0 | -0.33 | -0.41 | -0.42 | 0.00 | 0.00 | -0.03 | 1.07 | 1.04 | 1.04 | -0.01 | -0.01 | 0.08 | 0.605 | 0.868 | 167.08 | 27.3 |
| 19.5 | -0.19 | -0.23 | -0.24 | -0.01 | -0.02 | -0.07 | 0.75 | 0.81 | 0.80 | 0.00 | 0.01 | 0.00 | 0.547 | 0.720 | 142.27 | 24.9 |
| 20.0 | -0.05 | -0.15 | -0.16 | 0.00 | -0.01 | -0.15 | 0.77 | 0.81 | 0.81 | 0.01 | 0.00 | -0.04 | 0.587 | 0.681 | 138.04 | 21.6 |
| 20.5 | -0.11 | -0.17 | -0.17 | -0.02 | -0.02 | 0.01 | 1.02 | 0.86 | 0.86 | 0.00 | 0.00 | -0.05 | 0.623 | 0.733 | 152.24 | 21.6 |
| 21.0 | -0.25 | -0.30 | -0.30 | 0.00 | 0.00 | 0.06 | 0.78 | 0.81 | 0.81 | 0.01 | -0.01 | 0.02 | 0.530 | 0.751 | 159.92 | 27.1 |
| 21.5 | -0.24 | -0.21 | -0.21 | 0.00 | 0.00 | -0.07 | 0.59 | 0.56 | 0.56 | 0.00 | -0.02 | -0.01 | 0.442 | 0.645 | 140.65 | 29.2 |
| 22.0 | -0.25 | -0.25 | -0.25 | -0.01 | 0.00 | 0.00 | 0.59 | 0.62 | 0.61 | 0.00 | 0.01 | -0.07 | 0.452 | 0.672 | 149.78 | 29.5 |
| 22.5 | -0.13 | -0.13 | -0.13 | 0.01 | 0.01 | 0.00 | 0.32 | 0.35 | 0.34 | 0.00 | 0.00 | -0.04 | 0.340 | 0.495 | 112.78 | 33.4 |
| 23.0 | -0.02 | -0.01 | -0.01 | 0.00 | 0.00 | -0.02 | 0.33 | 0.34 | 0.34 | 0.00 | 0.00 | 0.03 | 0.403 | 0.421 | 98.25 | 24.9 |
| 23.5 | 0.07 | 0.07 | 0.07 | 0.00 | 0.01 | 0.00 | 0.30 | 0.28 | 0.28 | -0.01 | 0.00 | -0.01 | 0.429 | 0.336 | 80.10 | 20.3 |
| 24.0 | 0.12 | 0.15 | 0.16 | 0.00 | 0.00 | 0.02 | 0.22 | 0.24 | 0.24 | 0.01 | 0.01 | 0.02 | 0.456 | 0.256 | 62.19 | 16.7 |

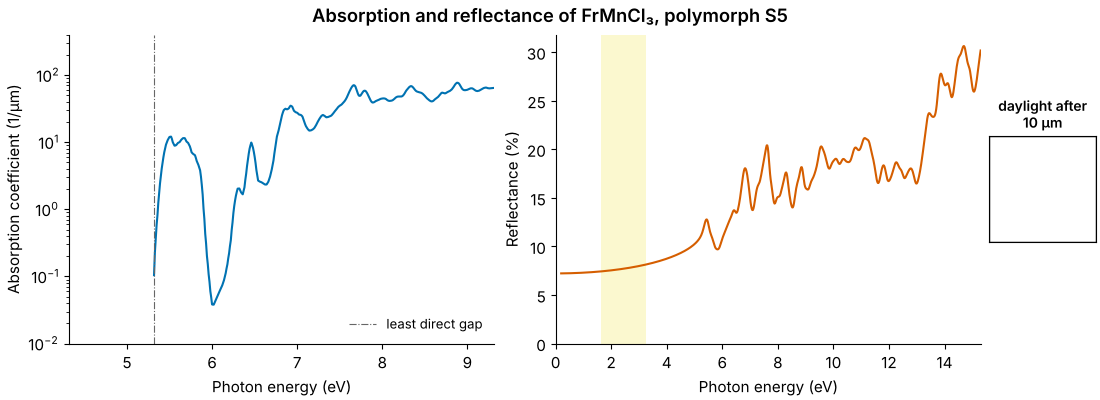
The absorption coefficient of the mean permittivity (left), and the reflectance face on as a mean over polarisations, smoothed by 0.05 eV (middle), moved up by 0.97 eV to HSE06's gap. Yellow marks the visible range. The square is the colour of daylight after 10 µm of the crystal, with no loss to reflection.

Daylight that has passed 10 µm of the crystal has the CIELAB coordinates L* 100, a* 0, b* 0, which is colourless. With no shift it has L* 100, a* 0, b* 0, which is colourless. Daylight and the eye are the CIE's standards, D65 and the observer of 1931.

These are the most prominent peaks of the mean ε₂ between bands below 15 eV, after smoothing by 0.1 eV. The shares are those of the transitions within 0.25 eV of each, by the shells on which they start and end.

| Energy (eV) | ε₂ | Largest shares |
| --- | --- | --- |
| 5.60 | 0.67 | Mn d → Mn d 60% and Cl p → Mn d 34% |
| 6.92 | 1.71 | Cl p → Mn d 52% and Mn d → Mn d 24% |
| 7.66 | 3.10 | Cl p → Mn d 40%, Mn d → Mn d 21% and Mn d → Fr d 9% |
| 8.32 | 2.82 | Cl p → Mn d 25%, Mn d → Mn d 13% and Mn d → Fr d 9% |
| 11.08 | 4.01 | Cl p → Fr d 28%, Mn d → Fr d 14% and Cl p → Cl p 9% |
| 13.78 | 4.37 | Fr p → Fr d 20% and Cl p → Fr d 13% |

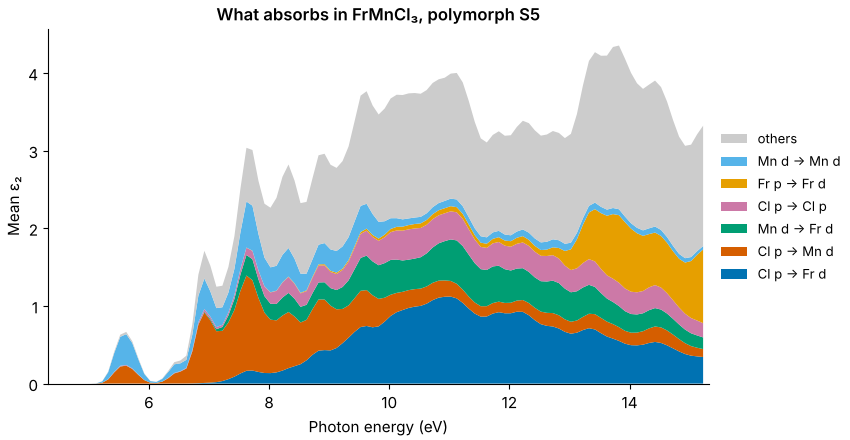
The mean ε₂, moved up by 0.97 eV to HSE06's gap, smoothed by 0.1 eV and split by the shells on which its transitions start and end. The shares are those at the coarser mesh's points, by the states' weights in the atoms' spheres.

#### Energy loss and films

A fast electron loses energy in proportion to −Im(1/ε), which peaks at a plasmon, where ε₁ passes through zero. A peak at which ε₁ stays far from zero comes from transitions between bands, and the main plasmon can lie above the range shown. Local fields, which are left out, move such peaks, and transitions above 30 eV count here only by their static part. The curve is highest near the end of its range, and isn't reliable there, since local fields can damp such a rise strongly and the calculated bands are running out.

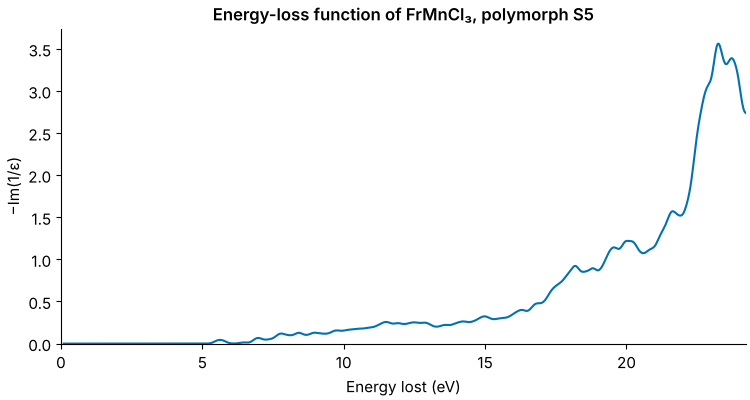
The loss function of the mean permittivity, as fast electrons would see it at small angles, moved up by 0.97 eV to HSE06's gap, smoothed by 0.1 eV.

| Peak (eV) | −Im(1/ε) | ε₁ there | ε₂ there |
| --- | --- | --- | --- |
| 23.24 | 3.56 | 0.02 | 0.26 |

A free-standing film of thickness d passes the share |(1 − r²) e^(iδ) / (1 − r² e^(2iδ))|² of the light, with r = (√ε − 1)/(√ε + 1) and δ = 2π √ε d/λ. The table gives it in %, for the mean permittivity.

| Wavelength (nm) | 50 nm | 200 nm | 1000 nm |
| --- | --- | --- | --- |
| 193 | 61.4 | 21.1 | 0.2 |
| 248 | 83.2 | 92.5 | 71.4 |
| 355 | 71.7 | 99.4 | 88.3 |
| 405 | 73.2 | 85.6 | 92.0 |
| 486 | 76.8 | 73.6 | 81.3 |
| 589 | 81.2 | 89.5 | 99.8 |
| 656 | 83.7 | 98.4 | 78.2 |
| 1064 | 92.4 | 79.0 | 83.5 |
| 1550 | 96.1 | 75.2 | 86.1 |
| 2500 | 98.4 | 83.5 | 77.1 |

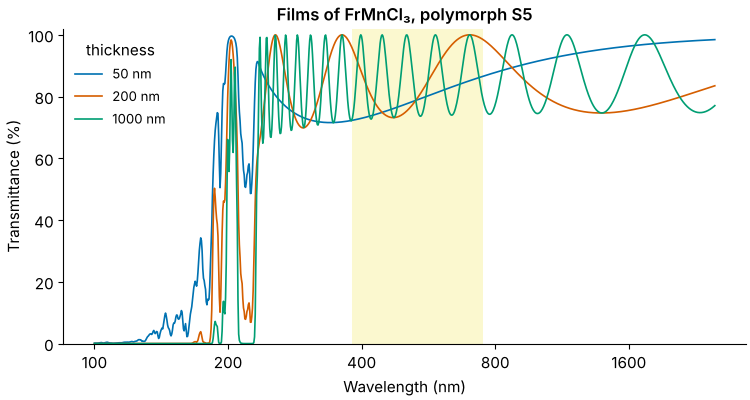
The transmittance of free-standing films of fine grains, with their interference fringes, moved up by 0.97 eV to HSE06's gap. Yellow marks the visible range.

#### Refractive index

Under the gap the principal indices are the roots of the tensor's eigenvalues, and the birefringence is the greatest less the least. The lattice's part, which lowers the index in the infrared, is left out.

| Wavelength (nm) | Least | Middle | Greatest | Mean | Birefringence |
| --- | --- | --- | --- | --- | --- |
| 248 | 1.928 | 1.929 | 1.965 | 1.941 | 0.037 |
| 355 | 1.800 | 1.800 | 1.830 | 1.810 | 0.030 |
| 405 | 1.781 | 1.781 | 1.809 | 1.790 | 0.028 |
| 486 | 1.763 | 1.763 | 1.790 | 1.772 | 0.027 |
| 589 | 1.751 | 1.751 | 1.776 | 1.760 | 0.026 |
| 656 | 1.746 | 1.746 | 1.771 | 1.755 | 0.025 |
| 1064 | 1.734 | 1.735 | 1.758 | 1.742 | 0.024 |
| 1550 | 1.731 | 1.731 | 1.754 | 1.739 | 0.024 |
| 2500 | 1.729 | 1.729 | 1.752 | 1.736 | 0.024 |
| 5000 | 1.728 | 1.728 | 1.751 | 1.735 | 0.023 |

The Abbe number is (n₅₈₉ − 1)/(n₄₈₆ − n₆₅₆) = 0.7595/0.01731 = 44. Infrared phonons and excitons, which are missing, would both lower it.

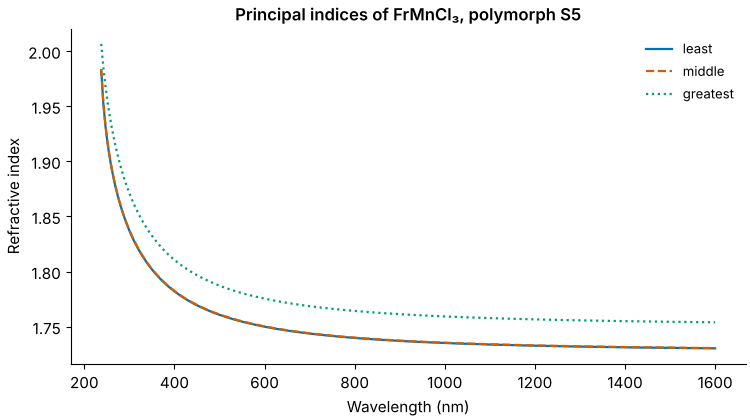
The three principal refractive indices where the crystal doesn't absorb by direct transitions, moved up by 0.97 eV to HSE06's gap. The lattice's part is left out.

Up to 3.99 eV the mean permittivity fits Sellmeier's form n² = 1.7612 + 1.2499 λ²/(λ² − 0.02203), with λ in µm, and misses by 2.2e-04 as a root mean square. From it come the group index, n − λ dn/dλ, and the dispersion of the group velocity, λ³/(2πc²) d²n/dλ². The lattice's part, which turns the dispersion negative in the infrared, is left out.

| Wavelength (nm) | Index | Group index | Dispersion (fs²/mm) |
| --- | --- | --- | --- |
| 355 | 1.810 | 1.987 | 418 |
| 405 | 1.790 | 1.915 | 319 |
| 486 | 1.772 | 1.852 | 232 |
| 589 | 1.759 | 1.811 | 174 |
| 656 | 1.755 | 1.795 | 150 |
| 1064 | 1.742 | 1.757 | 84 |
| 1550 | 1.739 | 1.745 | 56 |
| 2500 | 1.737 | 1.739 | 34 |

#### Error bars

Each value was found again from the coarser mesh's spectrum, and with the gap raised by its own error bar. Its error bar is the root of the sum of the two changes' squares. That covers the sampling of the Brillouin zone alone. The last column has each value with r²SCAN+rVV10+U's own gap, and so shows how much it hangs on the functional. Neither covers excitons, local fields or the lattice's motion.

|  | Finer mesh | Coarser mesh | Gap raised by its error bar | ± | With no shift |
| --- | --- | --- | --- | --- | --- |
| Mean electronic permittivity after the shift | 3.011 | 3.012 | 2.995 | 0.016 | 3.207 |
| Least principal permittivity | 2.983 | 2.985 | 2.968 | 0.016 | 3.175 |
| Greatest principal permittivity | 3.065 | 3.065 | 3.048 | 0.017 | 3.271 |
| Mean index at 589 nm | 1.7595 | 1.7598 | 1.7542 | 0.0053 | 1.8248 |
| Birefringence at 589 nm without local fields | 0.0255 | 0.0254 | 0.0252 | 0.0004 | 0.0299 |
| Abbe number | 43.9 | 43.9 | 44.9 | 1.0 | 33.1 |
| Energy at which absorption first reaches 1 per µm (eV) | 5.363 | 5.377 | 5.451 | 0.089 | 4.396 |
| Absorption 0.5 eV above the least direct gap (1/µm) | 5.34 | 6.63 | 5.43 | 1.29 | 4.36 |
| Absorption 1 eV above the least direct gap (1/µm) | 2.05 | 1.59 | 2.08 | 0.46 | 1.74 |
| Reflectance at 589 nm (%) | 7.58 | 7.58 | 7.50 | 0.08 | 8.53 |

The error bar of HSE06's gaps is the 0.0887 eV between its two meshes, and covers the mesh alone.

#### Limits

The shift rests on HSE06. Another hybrid can give another gap, which the error bars don't cover.

Local fields differ between the axes, so they can change the birefringence by far more than its error bar here. A self-consistent response to a field includes them, and this spectrum doesn't.

Transitions within an open shell (d–d or f–f), which are weak but can set a crystal's colour, aren't described by independent electrons. Nor are the multiplets and the pull of a hole left in such a shell, so an edge that starts on one is rough.



Further known sources of error: the limited number of empty bands.

## Carrier masses of FrMnCl3 (S5)

The bands are VASP's, in r²SCAN, with a Hubbard U where the polymorph has one.

The values are those of state S5, which stands for the polymorph.

### The bands

The cell, in Å, is the one relaxed in r²SCAN+rVV10, with 20 atoms. Tensors below are in its Cartesian frame, directions in square brackets are the nearest short multiples of its vectors, within 8°, and k-points are fractions of its reciprocal vectors.

```
    7.3102     0.0132     0.0096
    3.6371     8.8586     0.0118
    3.6564    -0.2042     8.8526
```

The density was found in r²SCAN+U without spin–orbit coupling, in VASP, with plane waves to 500 eV on a 4×3×3 mesh. rVV10, which serves the forces, is left out. U − J is 1.6 eV on Mn d, as fixed by matching HSE06's moment in this compound. The moments were started opposed, as in the lowest of the calculated orders that fit this cell, and the cell ended with 0.0 μB. That state is kept at every temperature.

VASP printed these iterations, with the energy, its change and the residuals:

```
       N       E                     dE             d eps       ncg     rms          rms(c)
DAV:   1     0.267115955822E+04    0.26712E+04   -0.73165E+04  9800   0.154E+03
DAV:   2     0.163301997735E+03   -0.25079E+04   -0.24003E+04 14568   0.913E+02
DAV:   3    -0.389467381041E+03   -0.55277E+03   -0.52150E+03 16920   0.475E+02
DAV:   4    -0.470463152585E+03   -0.80996E+02   -0.79343E+02 16920   0.252E+02
DAV:   5    -0.478242784406E+03   -0.77796E+01   -0.76477E+01 16784   0.928E+01
DAV:   6    -0.479462208786E+03   -0.12194E+01   -0.11993E+01 16648   0.265E+01    0.253E+01
DAV:   7    -0.425883618375E+03    0.53579E+02   -0.49485E+01 15496   0.779E+01    0.102E+01
DAV:   8    -0.424923077528E+03    0.96054E+00   -0.96463E+00 16656   0.320E+01    0.738E+00
DAV:   9    -0.424545401688E+03    0.37768E+00   -0.34192E+00 15744   0.231E+01    0.462E+00
DAV:  10    -0.424591950895E+03   -0.46549E-01   -0.94079E-01 15104   0.631E+00    0.272E+00
DAV:  11    -0.424649972064E+03   -0.58021E-01   -0.32469E-01 12352   0.126E+01    0.956E-01
DAV:  12    -0.424643176747E+03    0.67953E-02   -0.76645E-02 15472   0.449E+00    0.576E-01
DAV:  13    -0.424645871004E+03   -0.26943E-02   -0.23575E-02 16544   0.148E+00    0.306E-01
DAV:  14    -0.424646698346E+03   -0.82734E-03   -0.33437E-03 15432   0.685E-01    0.194E-01
DAV:  15    -0.424646404981E+03    0.29337E-03   -0.23342E-03 15520   0.604E-01    0.103E-01
DAV:  16    -0.424646331100E+03    0.73881E-04   -0.38046E-04 10192   0.259E-01    0.609E-02
DAV:  17    -0.424646192916E+03    0.13818E-03   -0.36196E-04 10256   0.196E-01    0.279E-02
DAV:  18    -0.424646157277E+03    0.35639E-04   -0.51106E-05  7248   0.106E-01    0.232E-02
DAV:  19    -0.424646206924E+03   -0.49646E-04   -0.33057E-05  7016   0.115E-01    0.163E-02
DAV:  20    -0.424646247737E+03   -0.40813E-04   -0.25852E-05  6984   0.933E-02    0.762E-03
DAV:  21    -0.424646242379E+03    0.53574E-05   -0.25154E-05  6968   0.954E-02    0.584E-03
DAV:  22    -0.424646242829E+03   -0.44911E-06   -0.17969E-05  6760   0.803E-02
   1 F= -.42464624E+03 E0= -.42464624E+03  d E =-.155046E-48  mag=     0.0000
```

Transport needs the bands' slopes within a few kT of each edge, which a uniform mesh smooths over where a valley is narrow. So the levels were found on an 8×6×6 mesh. No band bends sharply enough near an edge to need a finer spacing there. The mesh has 148 distinct k-points. 10 valence and 22 conduction levels come within 1.2 eV of the edges, and BoltzTraP2 fitted each by a Fourier series that reaches 98 Å in real space. The density, the levels and the fit took 5414 s on 16 CPUs (AMD EPYC).

These are the levels in eV that VASP returned at those k-points, beginning with the nearest to either edge. V1 is the highest valence level and C1 the lowest conduction level.

| k | V3 | V2 | V1 | C1 | C2 | C3 |
| --- | --- | --- | --- | --- | --- | --- |
| (0, 0.5, 0.5) | 1.1902 | 1.2044 | 1.2500 | 5.5855 | 5.5904 | 5.7892 |
| (0, 0.167, 0.333) | 1.1994 | 1.2083 | 1.2578 | 5.6470 | 5.6565 | 5.7549 |
| (0, 0, 0.5) | 1.1958 | 1.2064 | 1.2567 | 5.6796 | 5.7109 | 5.7203 |
| (0, 0.333, 0.167) | 1.2005 | 1.2107 | 1.2561 | 5.6473 | 5.6563 | 5.7523 |
| (0, 0.333, 0.333) | 1.2008 | 1.2080 | 1.2560 | 5.6118 | 5.6179 | 5.7747 |
| (0, 0.167, 0.167) | 1.2032 | 1.2088 | 1.2559 | 5.6612 | 5.6728 | 5.7415 |
| (0, 0.167, 0.5) | 1.1936 | 1.2060 | 1.2550 | 5.6473 | 5.6581 | 5.7601 |
| (0, 0, 0.333) | 1.1930 | 1.2062 | 1.2548 | 5.6803 | 5.7086 | 5.7221 |
| (0, 0.5, 0) | 1.1995 | 1.2105 | 1.2534 | 5.6822 | 5.7083 | 5.7170 |
| (0, 0.5, 0.167) | 1.1975 | 1.2084 | 1.2524 | 5.6485 | 5.6568 | 5.7568 |
| (0, 0.333, 0) | 1.1964 | 1.2088 | 1.2523 | 5.6821 | 5.7072 | 5.7191 |
| (0, 0.333, 0.5) | 1.1903 | 1.2049 | 1.2516 | 5.6036 | 5.6094 | 5.7819 |
| (0, 0, 0.167) | 1.1920 | 1.2047 | 1.2513 | 5.6802 | 5.7029 | 5.7239 |
| (0, 0.5, 0.333) | 1.1923 | 1.2051 | 1.2507 | 5.6037 | 5.6092 | 5.7829 |
| (0, 0.167, 0) | 1.1929 | 1.2053 | 1.2505 | 5.6807 | 5.7027 | 5.7227 |
| (0, 0.167, −0.333) | 1.1873 | 1.2035 | 1.2500 | 5.6615 | 5.6747 | 5.7550 |
| (0, 0, 0) | 1.1976 | 1.2037 | 1.2499 | 5.6787 | 5.6980 | 5.7243 |
| (0, 0.333, −0.167) | 1.1908 | 1.2044 | 1.2484 | 5.6628 | 5.6733 | 5.7534 |
| (0, 0.333, −0.333) | 1.1868 | 1.2030 | 1.2479 | 5.6250 | 5.6319 | 5.7777 |
| (0, 0.167, −0.167) | 1.1864 | 1.2026 | 1.2476 | 5.6795 | 5.6983 | 5.7366 |
| (0.125, 0, −0.333) | 1.1779 | 1.1966 | 1.2406 | 5.6852 | 5.7025 | 5.7460 |
| (0.125, 0.333, 0.167) | 1.1756 | 1.1983 | 1.2395 | 5.6790 | 5.6931 | 5.7510 |
| (0.125, 0, −0.167) | 1.1750 | 1.1985 | 1.2385 | 5.6876 | 5.7045 | 5.7442 |
| (0.125, 0.5, 0.167) | 1.1815 | 1.1961 | 1.2385 | 5.6763 | 5.6896 | 5.7544 |
| (0.125, −0.167, −0.333) | 1.1761 | 1.1974 | 1.2380 | 5.6449 | 5.6519 | 5.7793 |
| (0.125, 0.5, 0.333) | 1.1760 | 1.1912 | 1.2371 | 5.6333 | 5.6405 | 5.7861 |
| (0.125, 0, 0.5) | 1.1816 | 1.1923 | 1.2360 | 5.6879 | 5.7079 | 5.7441 |
| (0.125, 0.333, 0) | 1.1721 | 1.1950 | 1.2355 | 5.6940 | 5.7168 | 5.7379 |
| (0.125, 0.167, −0.333) | 1.1807 | 1.1903 | 1.2353 | 5.6821 | 5.6980 | 5.7540 |
| (0.125, 0.167, −0.167) | 1.1674 | 1.1933 | 1.2353 | 5.6921 | 5.7129 | 5.7441 |
| (0.125, 0.5, 0.5) | 1.1847 | 1.1861 | 1.2275 | 5.6084 | 5.6137 | 5.8001 |
| (0.125, −0.167, 0.5) | 1.1788 | 1.1887 | 1.2347 | 5.6488 | 5.6566 | 5.7821 |
| (0.125, 0.167, 0) | 1.1726 | 1.1945 | 1.2344 | 5.6962 | 5.7231 | 5.7323 |
| (0.125, 0.333, 0.333) | 1.1949 | 1.1979 | 1.2339 | 5.6484 | 5.6563 | 5.7746 |
| (0.125, 0.5, 0) | 1.1846 | 1.1936 | 1.2337 | 5.6886 | 5.7071 | 5.7429 |
| (0.125, 0.167, 0.5) | 1.1810 | 1.1991 | 1.2336 | 5.6766 | 5.6897 | 5.7562 |
| (0.125, −0.333, 0.333) | 1.1771 | 1.1875 | 1.2323 | 5.6428 | 5.6503 | 5.7864 |
| (0.125, −0.167, −0.167) | 1.1979 | 1.1985 | 1.2322 | 5.6612 | 5.6705 | 5.7656 |
| (0.125, −0.333, 0.5) | 1.1743 | 1.1867 | 1.2316 | 5.6147 | 5.6202 | 5.7998 |
| (0.125, −0.333, 0.167) | 1.1813 | 1.1931 | 1.2312 | 5.6828 | 5.6970 | 5.7533 |
| (0.125, 0.167, 0.167) | 1.1934 | 1.1959 | 1.2307 | 5.6889 | 5.7061 | 5.7432 |
| (0.125, 0.333, −0.167) | 1.1751 | 1.1883 | 1.2301 | 5.6698 | 5.6805 | 5.7710 |
| (0.125, −0.333, 0) | 1.1817 | 1.2002 | 1.2297 | 5.6856 | 5.7029 | 5.7441 |
| (0.125, 0, 0) | 1.1924 | 1.1943 | 1.2290 | 5.6928 | 5.7130 | 5.7388 |
| (0.125, 0.167, 0.333) | 1.1930 | 1.2044 | 1.2289 | 5.6796 | 5.6927 | 5.7523 |
| (0.125, 0.5, −0.333) | 1.1806 | 1.1877 | 1.2233 | 5.6147 | 5.6204 | 5.8000 |
| (0.125, 0, 0.333) | 1.1707 | 1.1979 | 1.2285 | 5.6937 | 5.7178 | 5.7382 |
| (0.125, −0.167, 0.333) | 1.1727 | 1.1897 | 1.2285 | 5.6698 | 5.6805 | 5.7713 |
| (0.125, −0.333, −0.333) | 1.1887 | 1.1891 | 1.2275 | 5.6151 | 5.6207 | 5.7962 |
| (0.125, 0.333, −0.333) | 1.1814 | 1.1879 | 1.2280 | 5.6430 | 5.6504 | 5.7871 |
| (0.125, 0.333, 0.5) | 1.1847 | 1.1986 | 1.2277 | 5.6339 | 5.6401 | 5.7873 |
| (0.125, 0.5, −0.167) | 1.1821 | 1.1905 | 1.2276 | 5.6487 | 5.6569 | 5.7809 |
| (0.125, −0.333, −0.167) | 1.1924 | 1.1980 | 1.2266 | 5.6445 | 5.6526 | 5.7779 |
| (0.125, −0.167, 0) | 1.1942 | 1.2019 | 1.2249 | 5.6877 | 5.7053 | 5.7431 |
| (0.125, −0.167, 0.167) | 1.1709 | 1.1969 | 1.2248 | 5.6928 | 5.7121 | 5.7445 |
| (0.125, 0, 0.167) | 1.1905 | 1.1988 | 1.2232 | 5.6966 | 5.7232 | 5.7325 |
| (0.25, 0.5, 0.167) | 1.1529 | 1.1920 | 1.2179 | 5.7110 | 5.7340 | 5.7586 |
| (0.25, 0.167, −0.167) | 1.1486 | 1.1924 | 1.2167 | 5.7155 | 5.7394 | 5.7534 |
| (0.25, 0.5, 0.333) | 1.1431 | 1.1879 | 1.2151 | 5.6850 | 5.6966 | 5.7923 |
| (0.25, 0.333, 0) | 1.1466 | 1.1904 | 1.2145 | 5.7123 | 5.7308 | 5.7654 |
| (0.25, 0, −0.333) | 1.1567 | 1.1923 | 1.2143 | 5.6992 | 5.7092 | 5.7772 |
| (0.25, 0.333, 0.167) | 1.1418 | 1.1913 | 1.2141 | 5.7170 | 5.7412 | 5.7602 |
| (0.25, 0, −0.167) | 1.1461 | 1.1944 | 1.2136 | 5.7063 | 5.7189 | 5.7746 |
| (0.5, 0.333, −0.167) | 1.1897 | 1.1971 | 1.2134 | 5.7251 | 5.7413 | 5.7748 |
| (0.25, −0.333, 0.333) | 1.1588 | 1.1815 | 1.2122 | 5.6809 | 5.6918 | 5.7945 |
| (0.25, 0.167, 0) | 1.1437 | 1.1897 | 1.2119 | 5.7205 | 5.7474 | 5.7565 |
| (0.375, 0.5, 0.167) | 1.1571 | 1.1929 | 1.2112 | 5.7275 | 5.7499 | 5.7701 |
| (0.5, 0.167, −0.333) | 1.1884 | 1.2012 | 1.2112 | 5.7250 | 5.7405 | 5.7759 |
| (0.375, 0.167, −0.167) | 1.1608 | 1.1936 | 1.2110 | 5.7296 | 5.7541 | 5.7617 |
| (0.5, 0.5, 0) | 1.1834 | 1.1932 | 1.2109 | 5.7134 | 5.7242 | 5.7910 |
| (0.375, −0.333, 0.333) | 1.1659 | 1.1874 | 1.2094 | 5.7161 | 5.7321 | 5.7856 |
| (0.375, 0.333, 0) | 1.1517 | 1.1911 | 1.2093 | 5.7221 | 5.7369 | 5.7817 |
| (0.375, −0.333, 0.167) | 1.1866 | 1.1923 | 1.2077 | 5.7249 | 5.7506 | 5.7622 |
| (0.25, 0.167, −0.333) | 1.1772 | 1.1829 | 1.2071 | 5.7120 | 5.7325 | 5.7549 |
| (0.375, 0.333, −0.167) | 1.1819 | 1.1891 | 1.2067 | 5.7147 | 5.7261 | 5.7822 |
| (0.5, 0, 0.5) | 1.1836 | 1.1993 | 1.2064 | 5.7132 | 5.7234 | 5.7921 |
| (0.25, −0.167, 0.5) | 1.1591 | 1.1794 | 1.2061 | 5.6721 | 5.6792 | 5.8042 |
| (0.375, 0.5, 0) | 1.1789 | 1.1877 | 1.2059 | 5.7103 | 5.7225 | 5.7880 |
| (0.25, −0.167, −0.333) | 1.1472 | 1.1865 | 1.2056 | 5.6678 | 5.6737 | 5.8080 |
| (0.375, 0.167, −0.333) | 1.1871 | 1.1952 | 1.2056 | 5.7266 | 5.7477 | 5.7605 |
| (0.25, 0.5, 0) | 1.1732 | 1.1782 | 1.2053 | 5.7011 | 5.7160 | 5.7741 |
| (0.25, 0.333, −0.167) | 1.1699 | 1.1776 | 1.2051 | 5.6940 | 5.7047 | 5.7838 |
| (0.25, −0.333, 0.5) | 1.1452 | 1.1772 | 1.2048 | 5.6556 | 5.6627 | 5.8172 |
| (0.25, −0.333, 0.167) | 1.1780 | 1.1831 | 1.2041 | 5.7107 | 5.7336 | 5.7569 |
| (0.375, 0, −0.333) | 1.1670 | 1.1874 | 1.2041 | 5.7121 | 5.7209 | 5.7926 |
| (0.5, 0.333, −0.333) | 1.1767 | 1.1888 | 1.2040 | 5.7333 | 5.7584 | 5.7668 |
| (0.25, 0.333, 0.333) | 1.1577 | 1.1898 | 1.2034 | 5.7030 | 5.7162 | 5.7804 |
| (0.5, 0.167, −0.167) | 1.1777 | 1.1879 | 1.2033 | 5.7334 | 5.7587 | 5.7665 |
| (0.5, 0.5, 0.167) | 1.1736 | 1.1838 | 1.2026 | 5.7205 | 5.7324 | 5.7921 |
| (0.5, 0.333, 0) | 1.1732 | 1.1834 | 1.2024 | 5.7202 | 5.7330 | 5.7915 |
| (0.375, −0.167, 0.333) | 1.1848 | 1.1944 | 1.2017 | 5.7135 | 5.7269 | 5.7848 |
| (0.25, 0, 0.5) | 1.1750 | 1.1842 | 1.2007 | 5.7022 | 5.7144 | 5.7735 |
| (0.25, 0, 0) | 1.1599 | 1.1881 | 1.2003 | 5.7175 | 5.7382 | 5.7661 |
| (0.25, 0.167, 0.5) | 1.1803 | 1.1971 | 1.2002 | 5.7131 | 5.7320 | 5.7580 |
| (0.375, −0.167, 0.5) | 1.1665 | 1.1791 | 1.2001 | 5.6988 | 5.7080 | 5.8063 |
| (0.25, 0.167, 0.167) | 1.1594 | 1.1860 | 1.1997 | 5.7224 | 5.7491 | 5.7598 |
| (0.375, −0.167, 0.167) | 1.1734 | 1.1988 | 1.1996 | 5.7287 | 5.7555 | 5.7643 |
| (0.375, 0, 0.5) | 1.1839 | 1.1938 | 1.1993 | 5.7110 | 5.7210 | 5.7880 |
| (0.375, 0.5, 0.333) | 1.1213 | 1.1782 | 1.1993 | 5.7289 | 5.7495 | 5.7826 |
| (0.375, 0.167, 0.5) | 1.1721 | 1.1987 | 1.1990 | 5.7288 | 5.7487 | 5.7682 |
| (0.5, 0.167, 0.5) | 1.1730 | 1.1890 | 1.1990 | 5.7201 | 5.7323 | 5.7926 |
| (0.5, 0, 0.333) | 1.1722 | 1.1890 | 1.1987 | 5.7205 | 5.7318 | 5.7931 |
| (0.25, −0.167, −0.167) | 1.1604 | 1.1870 | 1.1984 | 5.6819 | 5.6908 | 5.7974 |
| (0.25, −0.167, 0) | 1.1689 | 1.1966 | 1.1981 | 5.7052 | 5.7215 | 5.7743 |
| (0.25, 0.333, 0.5) | 1.1734 | 1.1927 | 1.1980 | 5.6870 | 5.6949 | 5.7923 |
| (0.25, −0.167, 0.167) | 1.1780 | 1.1950 | 1.1979 | 5.7153 | 5.7395 | 5.7562 |
| (0.375, 0.167, 0) | 1.1193 | 1.1796 | 1.1974 | 5.7353 | 5.7589 | 5.7760 |
| (0.375, 0.333, 0.167) | 1.1176 | 1.1788 | 1.1974 | 5.7341 | 5.7549 | 5.7821 |
| (0.25, −0.333, 0) | 1.1811 | 1.1945 | 1.1971 | 5.6973 | 5.7123 | 5.7772 |
| (0.25, 0.167, 0.333) | 1.1723 | 1.1953 | 1.1970 | 5.7183 | 5.7402 | 5.7601 |
| (0.25, −0.167, 0.333) | 1.1754 | 1.1828 | 1.1970 | 5.6936 | 5.7048 | 5.7849 |
| (0.375, 0, 0.333) | 1.1671 | 1.1968 | 1.1970 | 5.7223 | 5.7364 | 5.7832 |
| (0.25, 0.5, 0.5) | 1.1560 | 1.1813 | 1.1967 | 5.6619 | 5.6690 | 5.8126 |
| (0.375, 0.333, −0.333) | 1.1779 | 1.1950 | 1.1963 | 5.7187 | 5.7298 | 5.7841 |
| (0.25, 0, 0.333) | 1.1773 | 1.1933 | 1.1961 | 5.7129 | 5.7304 | 5.7654 |
| (0.375, 0, −0.167) | 1.1245 | 1.1791 | 1.1950 | 5.7243 | 5.7372 | 5.7909 |
| (0.375, −0.333, 0) | 1.1784 | 1.1900 | 1.1950 | 5.7103 | 5.7241 | 5.7925 |
| (0.25, 0, 0.167) | 1.1698 | 1.1934 | 1.1944 | 5.7209 | 5.7474 | 5.7574 |
| (0.25, −0.333, −0.333) | 1.1581 | 1.1753 | 1.1901 | 5.6504 | 5.6566 | 5.8214 |
| (0.25, 0.333, −0.333) | 1.1774 | 1.1928 | 1.1929 | 5.6828 | 5.6902 | 5.7939 |
| (0.375, −0.333, 0.5) | 1.1295 | 1.1677 | 1.1919 | 5.7019 | 5.7125 | 5.8134 |
| (0.25, −0.333, −0.167) | 1.1709 | 1.1868 | 1.1913 | 5.6666 | 5.6755 | 5.8078 |
| (0.25, 0.5, −0.167) | 1.1768 | 1.1842 | 1.1910 | 5.6717 | 5.6802 | 5.8039 |
| (0.375, 0.5, −0.167) | 1.1761 | 1.1848 | 1.1898 | 5.6995 | 5.7081 | 5.8053 |
| (0.375, 0, 0.167) | 1.1356 | 1.1837 | 1.1878 | 5.7354 | 5.7586 | 5.7781 |
| (0.375, −0.167, 0) | 1.1407 | 1.1806 | 1.1878 | 5.7230 | 5.7399 | 5.7906 |
| (0.375, 0.333, 0.5) | 1.1402 | 1.1849 | 1.1877 | 5.7305 | 5.7479 | 5.7822 |
| (0.375, 0.167, 0.333) | 1.1371 | 1.1833 | 1.1873 | 5.7346 | 5.7545 | 5.7820 |
| (0.375, −0.167, −0.333) | 1.1308 | 1.1677 | 1.1872 | 5.6984 | 5.7062 | 5.8178 |
| (0.25, 0.5, −0.333) | 1.1729 | 1.1830 | 1.1850 | 5.6563 | 5.6623 | 5.8171 |
| (0.375, 0.333, 0.333) | 1.1065 | 1.1700 | 1.1846 | 5.7386 | 5.7663 | 5.7768 |
| (0.375, 0, 0) | 1.1062 | 1.1697 | 1.1832 | 5.7363 | 5.7603 | 5.7804 |
| (0.375, 0.167, 0.167) | 1.1114 | 1.1687 | 1.1827 | 5.7380 | 5.7592 | 5.7879 |
| (0.5, 0.5, 0.333) | 1.1460 | 1.1583 | 1.1823 | 5.7354 | 5.7532 | 5.7901 |
| (0.375, 0.5, 0.5) | 1.1039 | 1.1653 | 1.1818 | 5.7166 | 5.7288 | 5.8050 |
| (0.5, 0.167, 0) | 1.1458 | 1.1575 | 1.1810 | 5.7352 | 5.7541 | 5.7891 |
| (0.5, 0.333, 0.5) | 1.1414 | 1.1613 | 1.1810 | 5.7351 | 5.7535 | 5.7899 |
| (0.5, 0.333, 0.167) | 1.1406 | 1.1575 | 1.1809 | 5.7241 | 5.7363 | 5.8071 |
| (0.375, 0.5, −0.333) | 1.1441 | 1.1755 | 1.1801 | 5.7033 | 5.7115 | 5.8129 |
| (0.5, 0, 0.167) | 1.1436 | 1.1603 | 1.1797 | 5.7356 | 5.7529 | 5.7905 |
| (0.375, −0.333, −0.167) | 1.1455 | 1.1702 | 1.1794 | 5.6979 | 5.7074 | 5.8174 |
| (0.5, 0.167, 0.333) | 1.1378 | 1.1617 | 1.1780 | 5.7241 | 5.7359 | 5.8078 |
| (0.375, −0.167, −0.167) | 1.1078 | 1.1620 | 1.1777 | 5.7092 | 5.7195 | 5.8124 |
| (0.375, −0.333, −0.333) | 1.1094 | 1.1556 | 1.1743 | 5.6955 | 5.7038 | 5.8254 |
| (0.5, 0.5, 0.5) | 1.1235 | 1.1400 | 1.1698 | 5.7431 | 5.7710 | 5.7816 |
| (0.5, 0.333, 0.333) | 1.1183 | 1.1411 | 1.1685 | 5.7311 | 5.7451 | 5.8083 |
| (0.5, 0, 0) | 1.1243 | 1.1390 | 1.1678 | 5.7433 | 5.7719 | 5.7807 |
| (0.5, 0.167, 0.167) | 1.1184 | 1.1408 | 1.1674 | 5.7312 | 5.7452 | 5.8082 |

BoltzTraP2 returned 1.2579 eV for the valence band's top and 5.5856 eV for the conduction band's bottom. Their difference is a gap of 4.328 eV, against 2.345 eV in the run that relaxed the cell, which had rVV10 and other settings, and no Hubbard term. The gap is left as it is, with no hybrid's correction.

A series can swing between its points, so 36 further k-points beside the edges were calculated and kept out of the fit:

| k | V1 calculated | V1 fitted | C1 calculated | C1 fitted |
| --- | --- | --- | --- | --- |
| (−0.004, 0.007, −0.488) | 1.2567 | 1.2566 | 5.6796 | 5.6795 |
| (0.02, −0.019, −0.491) | 1.2562 | 1.2562 | 5.6787 | 5.6787 |
| (0.012, 0.047, 0.468) | 1.2565 | 1.2566 | 5.6765 | 5.6766 |
| (0.051, −0.038, 0.441) | 1.2511 | 1.2513 | 5.6782 | 5.6786 |
| (−0.004, 0.174, 0.178) | 1.2564 | 1.2563 | 5.6584 | 5.6584 |
| (0.02, 0.148, 0.175) | 1.2546 | 1.2545 | 5.6651 | 5.6653 |
| (0.012, 0.214, 0.135) | 1.2555 | 1.2553 | 5.6630 | 5.6632 |
| (0.051, 0.129, 0.108) | 1.2486 | 1.2481 | 5.6772 | 5.6777 |
| (−0.004, 0.174, 0.345) | 1.2578 | 1.2579 | 5.6441 | 5.6441 |
| (0.02, 0.148, 0.342) | 1.2563 | 1.2563 | 5.6548 | 5.6550 |
| (0.012, 0.214, 0.301) | 1.2576 | 1.2572 | 5.6400 | 5.6397 |
| (0.051, 0.129, 0.274) | 1.2504 | 1.2497 | 5.6680 | 5.6682 |
| (−0.004, 0.341, 0.178) | 1.2560 | 1.2559 | 5.6434 | 5.6433 |
| (0.02, 0.315, 0.175) | 1.2566 | 1.2565 | 5.6494 | 5.6493 |
| (0.012, 0.381, 0.135) | 1.2553 | 1.2554 | 5.6568 | 5.6573 |
| (0.051, 0.295, 0.108) | 1.2524 | 1.2524 | 5.6717 | 5.6720 |
| (−0.004, 0.341, 0.345) | 1.2554 | 1.2554 | 5.6087 | 5.6087 |
| (0.02, 0.315, 0.342) | 1.2560 | 1.2559 | 5.6169 | 5.6168 |
| (0.012, 0.381, 0.301) | 1.2554 | 1.2552 | 5.6140 | 5.6139 |
| (0.051, 0.295, 0.274) | 1.2539 | 1.2531 | 5.6378 | 5.6376 |
| (−0.004, 0.341, −0.488) | 1.2511 | 1.2511 | 5.6025 | 5.6025 |
| (0.02, 0.315, −0.491) | 1.2511 | 1.2512 | 5.6103 | 5.6102 |
| (0.012, 0.381, 0.468) | 1.2514 | 1.2513 | 5.5957 | 5.5958 |
| (0.051, 0.295, 0.441) | 1.2499 | 1.2497 | 5.6204 | 5.6203 |
| (−0.004, −0.493, 0.345) | 1.2502 | 1.2502 | 5.6014 | 5.6015 |
| (0.02, 0.481, 0.342) | 1.2516 | 1.2515 | 5.6035 | 5.6035 |
| (0.012, −0.453, 0.301) | 1.2499 | 1.2500 | 5.6154 | 5.6152 |
| (0.051, 0.462, 0.274) | 1.2515 | 1.2514 | 5.6254 | 5.6252 |
| (−0.004, −0.493, −0.488) | 1.2500 | 1.2500 | 5.5856 | 5.5857 |
| (0.02, 0.481, −0.491) | 1.2493 | 1.2492 | 5.5865 | 5.5866 |
| (0.012, −0.453, 0.468) | 1.2497 | 1.2497 | 5.5883 | 5.5884 |
| (0.051, 0.462, 0.441) | 1.2476 | 1.2471 | 5.5945 | 5.5948 |
| (0.121, −0.493, −0.488) | 1.2281 | 1.2280 | 5.6061 | 5.6061 |
| (0.145, 0.481, −0.491) | 1.2198 | 1.2208 | 5.6165 | 5.6165 |
| (0.137, −0.453, 0.468) | 1.2271 | 1.2271 | 5.6137 | 5.6138 |
| (0.176, 0.462, 0.441) | 1.2155 | 1.2170 | 5.6379 | 5.6378 |

Over all the bands, weighted by how near each level is to its edge, the root mean square miss is 1.0 meV. The series doesn't overshoot the calculated edges.

### Valleys and band edges

A valley is a minimum of a band's distance from the gap. Minima with a barrier of under 15 meV between them count as one valley, which is placed at a point of symmetry if it holds one, and its depth is that of its lowest point. These lie within 0.3 eV of their edge. Copies are those that symmetry makes, less any that are joined in that way, and more copies or bands hold more carriers at the same energy. Each band here holds one electron to a cell, since the two spins are counted apart.

| Carriers | k | Depth (eV) | Copies | Bands |
| --- | --- | --- | --- | --- |
| holes | (0, 0, 0.5) | 0.000 | 1 | 1 |
| holes | (0, 0.5, 0) | 0.047 | 1 | 2 |
| holes | (0, 0, 0) | 0.055 | 1 | 2 |
| holes | (0, 0.5, 0.5) | 0.114 | 1 | 1 |
| holes | (0.5, 0, 0) | 0.168 | 1 | 1 |
| holes | (0, 0, 0.5) | 0.186 | 1 | 1 |
| holes | (0, 0.5, 0) | 0.211 | 1 | 1 |
| electrons | (0, 0.5, 0.5) | 0.000 | 1 | 2 |
| electrons | (0, 0, 0) | 0.154 | 1 | 1 |
| electrons | (0, 0, 0.5) | 0.214 | 1 | 1 |
| electrons | (0, 0, 0) | 0.224 | 1 | 3 |
| electrons | (0, 0, 0) | 0.267 | 1 | 1 |
| electrons | (0, 0, 0.5) | 0.282 | 1 | 2 |

The highest valence band is 0.09 eV wide among the calculated points, and the lowest conduction band 0.16 eV.

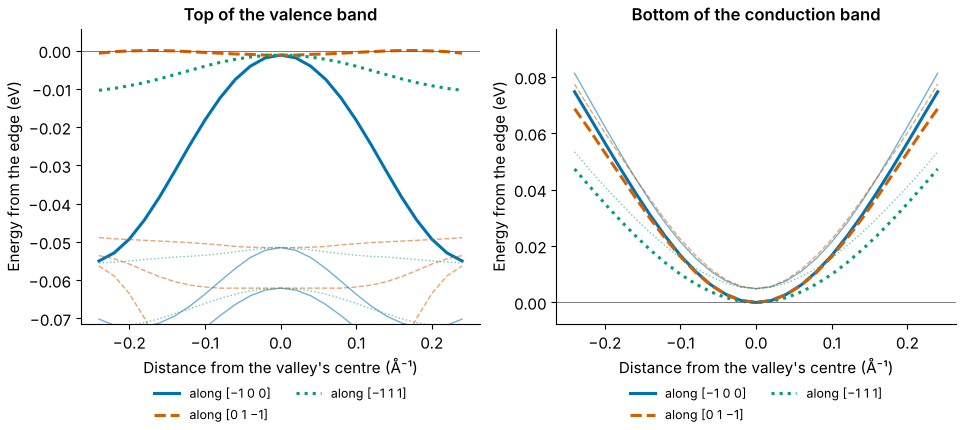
The interpolated bands of FrMnCl3 (S5) near each edge, in r²SCAN+U, along the three principal axes of that side's conductivity. Thick lines are the band at the edge, and thin ones any of the next three that come into view. The two panels have their own scales.

The band at the holes' edge, in eV from that edge, through k = (0, 0, 0.5):

| Distance (Å⁻¹) | Along [−1 0 0] | Along [0 1 −1] | Along [−1 1 1] |
| --- | --- | --- | --- |
| −0.24 | −0.0550 | −0.0007 | −0.0104 |
| −0.22 | −0.0529 | −0.0003 | −0.0099 |
| −0.20 | −0.0493 | −0.0001 | −0.0092 |
| −0.18 | −0.0443 | 0.0000 | −0.0084 |
| −0.16 | −0.0383 | 0.0000 | −0.0074 |
| −0.14 | −0.0316 | −0.0001 | −0.0063 |
| −0.12 | −0.0247 | −0.0003 | −0.0052 |
| −0.10 | −0.0182 | −0.0005 | −0.0041 |
| −0.08 | −0.0124 | −0.0007 | −0.0031 |
| −0.06 | −0.0076 | −0.0009 | −0.0023 |
| −0.04 | −0.0041 | −0.0010 | −0.0017 |
| −0.02 | −0.0019 | −0.0012 | −0.0013 |
| 0.00 | −0.0012 | −0.0012 | −0.0012 |
| 0.02 | −0.0019 | −0.0012 | −0.0013 |
| 0.04 | −0.0041 | −0.0010 | −0.0017 |
| 0.06 | −0.0076 | −0.0009 | −0.0023 |
| 0.08 | −0.0124 | −0.0007 | −0.0031 |
| 0.10 | −0.0182 | −0.0005 | −0.0041 |
| 0.12 | −0.0247 | −0.0003 | −0.0052 |
| 0.14 | −0.0316 | −0.0001 | −0.0063 |
| 0.16 | −0.0383 | 0.0000 | −0.0074 |
| 0.18 | −0.0443 | 0.0000 | −0.0084 |
| 0.20 | −0.0493 | −0.0001 | −0.0092 |
| 0.22 | −0.0529 | −0.0003 | −0.0099 |
| 0.24 | −0.0550 | −0.0007 | −0.0104 |

Its rise is its mean move away from the gap at ±0.04 Å⁻¹, and a parabola has m/mₑ = 3.81 eV Å² × k² over that rise. These masses are the fitted series' at this one point, and the next section's average over all the warm carriers. A rise that is smaller than the fit's miss of 1.0 meV gives only a rough one.

| Along | Rise (meV) | Mass (mₑ) |
| --- | --- | --- |
| [−1 0 0] | 2.90 | 2.1 |
| [0 1 −1] | −0.20 | flat |
| [−1 1 1] | 0.50 | 12 |

The band at the electrons' edge, in eV from that edge, through k = (0, 0.5, 0.5):

| Distance (Å⁻¹) | Along [−1 0 0] | Along [0 1 −1] | Along [−1 1 1] |
| --- | --- | --- | --- |
| −0.24 | 0.0747 | 0.0687 | 0.0473 |
| −0.22 | 0.0657 | 0.0611 | 0.0411 |
| −0.20 | 0.0566 | 0.0531 | 0.0350 |
| −0.18 | 0.0477 | 0.0452 | 0.0292 |
| −0.16 | 0.0391 | 0.0373 | 0.0237 |
| −0.14 | 0.0309 | 0.0297 | 0.0186 |
| −0.12 | 0.0234 | 0.0226 | 0.0140 |
| −0.10 | 0.0166 | 0.0162 | 0.0099 |
| −0.08 | 0.0109 | 0.0106 | 0.0065 |
| −0.06 | 0.0062 | 0.0061 | 0.0037 |
| −0.04 | 0.0028 | 0.0027 | 0.0016 |
| −0.02 | 0.0006 | 0.0006 | 0.0003 |
| 0.00 | −0.0001 | −0.0001 | −0.0001 |
| 0.02 | 0.0006 | 0.0006 | 0.0003 |
| 0.04 | 0.0028 | 0.0027 | 0.0016 |
| 0.06 | 0.0062 | 0.0061 | 0.0037 |
| 0.08 | 0.0109 | 0.0106 | 0.0065 |
| 0.10 | 0.0166 | 0.0162 | 0.0099 |
| 0.12 | 0.0234 | 0.0226 | 0.0140 |
| 0.14 | 0.0309 | 0.0297 | 0.0186 |
| 0.16 | 0.0391 | 0.0373 | 0.0237 |
| 0.18 | 0.0477 | 0.0452 | 0.0292 |
| 0.20 | 0.0566 | 0.0531 | 0.0350 |
| 0.22 | 0.0657 | 0.0611 | 0.0411 |
| 0.24 | 0.0747 | 0.0687 | 0.0473 |

Its rises and masses are found in the same way.

| Along | Rise (meV) | Mass (mₑ) |
| --- | --- | --- |
| [−1 0 0] | 2.90 | 2.1 |
| [0 1 −1] | 2.80 | 2.2 |
| [−1 1 1] | 1.70 | 3.6 |

### Effective masses

The mass that counts for conduction averages over every valley and band that the carriers occupy. With one time τ between collisions, σ = ne²τ/m, so the calculated σ/τ and n give the tensor 1/m without any knowledge of τ.

For holes at 300 K, BoltzTraP2 returned these densities and conductivities, with σ/τ in 10¹⁶ S/(m s):

| Fermi level into the band (eV) | Holes per cm³ | xx | xy | xz | yy | yz | zz |
| --- | --- | --- | --- | --- | --- | --- | --- |
| −0.280 | 1.41×10¹⁶ | 0.0073 | 0.0001 | −0.0001 | 0.0015 | −0.0012 | 0.0014 |
| −0.260 | 3.05×10¹⁶ | 0.0158 | 0.0003 | −0.0002 | 0.0032 | −0.0026 | 0.0031 |
| −0.240 | 6.61×10¹⁶ | 0.0344 | 0.0005 | −0.0005 | 0.0070 | −0.0057 | 0.0067 |
| −0.220 | 1.43×10¹⁷ | 0.0745 | 0.0012 | −0.0010 | 0.0151 | −0.0123 | 0.0144 |
| −0.200 | 3.11×10¹⁷ | 0.1614 | 0.0026 | −0.0022 | 0.0328 | −0.0266 | 0.0313 |
| −0.180 | 6.73×10¹⁷ | 0.3497 | 0.0056 | −0.0047 | 0.0710 | −0.0576 | 0.0678 |
| −0.160 | 1.46×10¹⁸ | 0.7575 | 0.0120 | −0.0103 | 0.1539 | −0.1248 | 0.1470 |
| −0.140 | 3.16×10¹⁸ | 1.6394 | 0.0261 | −0.0223 | 0.3335 | −0.2704 | 0.3186 |
| −0.120 | 6.84×10¹⁸ | 3.5420 | 0.0567 | −0.0484 | 0.7224 | −0.5859 | 0.6900 |
| −0.100 | 1.48×10¹⁹ | 7.6235 | 0.1233 | −0.1055 | 1.5628 | −1.2687 | 1.4928 |
| −0.080 | 3.18×10¹⁹ | 16.2769 | 0.2692 | −0.2307 | 3.3739 | −2.7442 | 3.2225 |
| −0.060 | 6.77×10¹⁹ | 34.1785 | 0.5918 | −0.5091 | 7.2506 | −5.9208 | 6.9249 |

Between those rows, the 1.0×10¹⁷ holes per cm³ of a net doping of 10¹⁷ have this σ/τ, in the same unit:

```
    0.051955     0.000824    -0.000704
    0.000824     0.010549    -0.008549
   -0.000704    -0.008549     0.010077
```

Dividing by ne²/mₑ = 0.2818, also in that unit, gives 1/m in 1/mₑ:

```
    0.18437     0.00293    -0.00250
    0.00293     0.03744    -0.03034
   -0.00250    -0.03034     0.03576
```

Its principal masses are 5.4 along [1 0 0], 15 along [0 1 −1] and over 30 along [−1 1 1]. The conductivity mass of grains side by side is their harmonic mean, 11.6 mₑ. The Fermi level lies 0.229 eV from the edge, inside the gap, where one parabolic band of free electrons would hold 3.53×10¹⁵ per cm³. The density-of-states mass is therefore (1.00×10¹⁷/3.53×10¹⁵)^(2/3) = 9.30 mₑ.

With four different tenths of the k-points left out of the fit, though never the two at the edges, the conductivity mass is 11.71, 11.75, 11.73 and 11.70. Its largest change, 0.10 mₑ, is taken as the error from the sampling.

For electrons at 300 K, BoltzTraP2 returned these densities and conductivities, with σ/τ in 10¹⁶ S/(m s):

| Fermi level into the band (eV) | Electrons per cm³ | xx | xy | xz | yy | yz | zz |
| --- | --- | --- | --- | --- | --- | --- | --- |
| −0.240 | 1.34×10¹⁶ | 0.0100 | 0.0000 | 0.0000 | 0.0074 | −0.0015 | 0.0073 |
| −0.220 | 2.91×10¹⁶ | 0.0216 | 0.0000 | 0.0001 | 0.0160 | −0.0033 | 0.0158 |
| −0.200 | 6.31×10¹⁶ | 0.0469 | 0.0000 | 0.0002 | 0.0347 | −0.0072 | 0.0343 |
| −0.180 | 1.37×10¹⁷ | 0.1016 | 0.0000 | 0.0004 | 0.0751 | −0.0156 | 0.0744 |
| −0.160 | 2.96×10¹⁷ | 0.2200 | −0.0001 | 0.0009 | 0.1628 | −0.0337 | 0.1612 |
| −0.140 | 6.42×10¹⁷ | 0.4765 | −0.0002 | 0.0020 | 0.3525 | −0.0730 | 0.3492 |
| −0.120 | 1.39×10¹⁸ | 1.0311 | −0.0005 | 0.0044 | 0.7627 | −0.1579 | 0.7554 |
| −0.100 | 3.00×10¹⁸ | 2.2261 | −0.0010 | 0.0094 | 1.6462 | −0.3408 | 1.6306 |
| −0.080 | 6.47×10¹⁸ | 4.7844 | −0.0020 | 0.0204 | 3.5364 | −0.7312 | 3.5028 |
| −0.060 | 1.38×10¹⁹ | 10.1852 | −0.0040 | 0.0438 | 7.5207 | −1.5516 | 7.4497 |
| −0.040 | 2.92×10¹⁹ | 21.2713 | −0.0068 | 0.0933 | 15.6732 | −3.2186 | 15.5270 |
| −0.020 | 6.02×10¹⁹ | 42.8593 | −0.0080 | 0.1954 | 31.4440 | −6.3978 | 31.1566 |

Between those rows, the 1.0×10¹⁷ electrons per cm³ of a net doping of 10¹⁷ have this σ/τ, in the same unit:

```
    0.074297    -0.000034     0.000313
   -0.000034     0.054965    -0.011387
    0.000313    -0.011387     0.054441
```

Dividing by ne²/mₑ = 0.2818, also in that unit, gives 1/m in 1/mₑ:

```
    0.26366    -0.00012     0.00111
   -0.00012     0.19505    -0.04041
    0.00111    -0.04041     0.19319
```

Its principal masses are 3.8 along [1 0 0], 4.3 along [0 1 −1] and 6.5 along [−1 1 1]. The conductivity mass of grains side by side is their harmonic mean, 4.60 mₑ. The Fermi level lies 0.188 eV from the edge, inside the gap, where one parabolic band of free electrons would hold 1.74×10¹⁶ per cm³. The density-of-states mass is therefore (1.00×10¹⁷/1.74×10¹⁶)^(2/3) = 3.21 mₑ.

With four different tenths of the k-points left out of the fit, though never the two at the edges, the conductivity mass is 4.611, 4.605, 4.591 and 4.602. Its largest change, 0.011 mₑ, is taken as the error from the sampling. BoltzTraP2's four fits and sums, for both carriers, took 16 s on 4 CPUs (AMD EPYC).

Hotter carriers reach further from the edge, where a band is no longer a parabola and other valleys begin:

| Carriers | T (K) | Lightest | Middle | Heaviest | Conductivity mass | Density-of-states mass |
| --- | --- | --- | --- | --- | --- | --- |
| holes | 300 | 5.42 | 15.0 | over 30 | 11.6 | 9.30 |
| holes | 600 | 9.57 | 13.9 | over 30 | 16.6 | 9.36 |
| holes | 900 | 12.6 | 16.4 | over 30 | 20.9 | 8.62 |
| electrons | 300 | 3.79 | 4.26 | 6.51 | 4.60 | 3.21 |
| electrons | 600 | 8.29 | 10.5 | 14.9 | 10.6 | 4.40 |
| electrons | 900 | 14.9 | 20.0 | 26.9 | 19.4 | 5.16 |

### The undoped crystal

A band holds carriers as N = 2(m kT/2πħ²)^(3/2) levels at its edge would, with m the density-of-states mass above. Heat then excites nᵢ = √(N_c N_v) exp(−E_g/2kT) of each kind. The gap is 4.328 eV, as these bands have it, and is kept at its value for atoms at rest.

| T (K) | N_c (per cm³) | N_v (per cm³) | E_g/2kT | nᵢ (per cm³) | Fermi level above the valence top (eV) |
| --- | --- | --- | --- | --- | --- |
| 300 | 1.44×10²⁰ | 7.11×10²⁰ | 83.70 | 1.43×10⁻¹⁶ | 2.184 |
| 600 | 6.55×10²⁰ | 2.03×10²¹ | 41.85 | 770 | 2.193 |
| 900 | 1.53×10²¹ | 3.30×10²¹ | 27.90 | 1.71×10⁹ | 2.194 |

### Limits

A mass's error bar is its largest change when a tenth of the k-points is left out of the fit. That covers the sampling alone, and not the functional or the model. Two of the holes' bands meet within 0.1 eV of the edge. The series rounds such a crossing, which can move the mass by more than its error bar. Any open shell's filling is the one in which the run settled, and wasn't compared with others. No Boltzmann mobility is given. Moments that heat has disordered would scatter the carriers and change their bands, which this calculation leaves out. Whether the crystal can be doped is a question for its defects.

## Thermoelectric transport in FrMnCl3 (S5)

The bands are VASP's, in r²SCAN, with a Hubbard U where the polymorph has one.

The values are those of state S5, which stands for the polymorph. The bands, and any rates of scattering, are those of the calculation of the carriers.

### From the bands alone

The Seebeck coefficient S is the mean entropy that a carrier takes with it, over its charge. It depends on how the time between collisions changes with energy, and not on its size, so with few carriers, all of one kind, the bands nearly settle it. Rigid bands are filled to each doping. Two simple models show how much it hangs on the scattering: one time for all carriers, and a rate in proportion to the density of states, as sound waves give. σ/τ is the conductivity for each second of that one time. A mean S is tr(σS)/tr σ, in which each direction counts by its conductivity, so off-diagonal terms can put it outside the three entries shown. The second model's rate can turn the sign of S, which is that model's doing and no prediction. Where heat excites about as many carriers as the doping gives, electrons and holes cancel in S, which then hangs on the gap and on the ratio of their times.

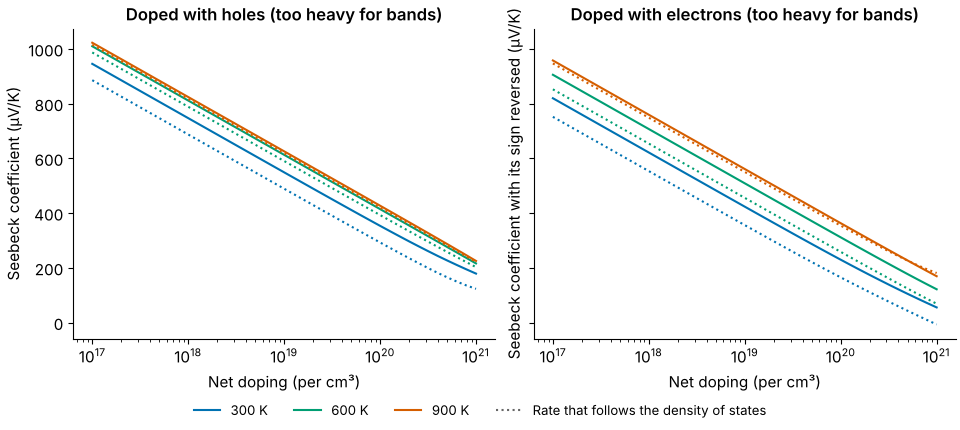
The Seebeck coefficient of FrMnCl3 (S5) from its bands alone, for grains side by side. Solid lines give every carrier the same time between collisions, and dotted ones a rate of scattering in proportion to the density of states. Where the carriers are too heavy for bands, the values are only formal.

With holes, which are too heavy for band transport, so that these are formal values, BoltzTraP2's sums give the following, with S in μV/K:

| T (K) | Net doping per cm³ | Fermi level into the band (eV) | S xx | S yy | S zz | Mean S | Mean S in the second model | σ/τ (S/(m s)) |
| --- | --- | --- | --- | --- | --- | --- | --- | --- |
| 300 | 10¹⁷ | −0.229 | +909 | +989 | +988 | +945 | +886 | 2.42×10¹⁴ |
| 300 | 3×10¹⁷ | −0.201 | +814 | +895 | +893 | +851 | +791 | 7.26×10¹⁴ |
| 300 | 10¹⁸ | −0.170 | +710 | +791 | +790 | +747 | +687 | 2.42×10¹⁵ |
| 300 | 3×10¹⁸ | −0.141 | +616 | +696 | +695 | +652 | +593 | 7.25×10¹⁵ |
| 300 | 10¹⁹ | −0.110 | +512 | +593 | +591 | +549 | +489 | 2.41×10¹⁶ |
| 300 | 3×10¹⁹ | −0.081 | +418 | +498 | +497 | +455 | +395 | 7.21×10¹⁶ |
| 300 | 10²⁰ | −0.050 | +316 | +395 | +394 | +353 | +293 | 2.36×10¹⁷ |
| 300 | 3×10²⁰ | −0.019 | +227 | +302 | +301 | +265 | +203 | 6.78×10¹⁷ |
| 300 | 10²¹ | +0.019 | +144 | +199 | +198 | +179 | +123 | 2.02×10¹⁸ |
| 600 | 10¹⁷ | −0.513 | +993 | +1019 | +1019 | +1010 | +987 | 1.69×10¹⁴ |
| 600 | 3×10¹⁷ | −0.456 | +898 | +924 | +924 | +915 | +892 | 5.08×10¹⁴ |
| 600 | 10¹⁸ | −0.394 | +795 | +821 | +820 | +811 | +789 | 1.69×10¹⁵ |
| 600 | 3×10¹⁸ | −0.337 | +700 | +726 | +726 | +717 | +694 | 5.08×10¹⁵ |
| 600 | 10¹⁹ | −0.275 | +596 | +622 | +622 | +613 | +590 | 1.69×10¹⁶ |
| 600 | 3×10¹⁹ | −0.218 | +502 | +527 | +527 | +518 | +496 | 5.07×10¹⁶ |
| 600 | 10²⁰ | −0.155 | +398 | +423 | +423 | +415 | +393 | 1.68×10¹⁷ |
| 600 | 3×10²⁰ | −0.096 | +305 | +328 | +328 | +320 | +300 | 4.97×10¹⁷ |
| 600 | 10²¹ | −0.028 | +204 | +222 | +222 | +216 | +202 | 1.58×10¹⁸ |
| 900 | 10¹⁷ | −0.807 | +1015 | +1030 | +1030 | +1023 | +1015 | 1.35×10¹⁴ |
| 900 | 3×10¹⁷ | −0.722 | +921 | +935 | +935 | +928 | +920 | 4.04×10¹⁴ |
| 900 | 10¹⁸ | −0.628 | +817 | +831 | +831 | +824 | +817 | 1.35×10¹⁵ |
| 900 | 3×10¹⁸ | −0.543 | +722 | +737 | +737 | +730 | +722 | 4.04×10¹⁵ |
| 900 | 10¹⁹ | −0.450 | +618 | +633 | +633 | +626 | +618 | 1.35×10¹⁶ |
| 900 | 3×10¹⁹ | −0.364 | +524 | +538 | +538 | +531 | +524 | 4.04×10¹⁶ |
| 900 | 10²⁰ | −0.270 | +420 | +434 | +434 | +427 | +420 | 1.34×10¹⁷ |
| 900 | 3×10²⁰ | −0.183 | +325 | +339 | +339 | +332 | +325 | 3.98×10¹⁷ |
| 900 | 10²¹ | −0.083 | +220 | +232 | +232 | +225 | +221 | 1.27×10¹⁸ |

With four different tenths of the k-points left out of the fit, the mean S at 300 K and 10¹⁹ holes per cm³ is +548.4, +550.0, +549.3 and +547.8.

With electrons, which are too heavy for band transport, so that these are formal values, BoltzTraP2's sums give the following, with S in μV/K:

| T (K) | Net doping per cm³ | Fermi level into the band (eV) | S xx | S yy | S zz | Mean S | Mean S in the second model | σ/τ (S/(m s)) |
| --- | --- | --- | --- | --- | --- | --- | --- | --- |
| 300 | 10¹⁷ | −0.188 | −826 | −816 | −816 | −820 | −752 | 6.12×10¹⁴ |
| 300 | 3×10¹⁷ | −0.160 | −732 | −721 | −722 | −725 | −657 | 1.84×10¹⁵ |
| 300 | 10¹⁸ | −0.129 | −628 | −618 | −618 | −621 | −553 | 6.12×10¹⁵ |
| 300 | 3×10¹⁸ | −0.100 | −533 | −523 | −523 | −527 | −459 | 1.83×10¹⁶ |
| 300 | 10¹⁹ | −0.069 | −430 | −420 | −420 | −423 | −356 | 6.08×10¹⁶ |
| 300 | 3×10¹⁹ | −0.039 | −337 | −326 | −326 | −330 | −263 | 1.79×10¹⁷ |
| 300 | 10²⁰ | −0.005 | −237 | −225 | −226 | −230 | −165 | 5.66×10¹⁷ |
| 300 | 3×10²⁰ | +0.030 | −151 | −138 | −138 | −143 | −80 | 1.47×10¹⁸ |
| 300 | 10²¹ | +0.080 | −65 | −49 | −49 | −55 | +7 | 3.12×10¹⁸ |
| 600 | 10¹⁷ | −0.454 | −911 | −902 | −902 | −906 | −852 | 2.66×10¹⁴ |
| 600 | 3×10¹⁷ | −0.398 | −816 | −808 | −808 | −811 | −758 | 7.97×10¹⁴ |
| 600 | 10¹⁸ | −0.335 | −713 | −704 | −704 | −707 | −654 | 2.66×10¹⁵ |
| 600 | 3×10¹⁸ | −0.278 | −618 | −609 | −609 | −612 | −559 | 7.96×10¹⁵ |
| 600 | 10¹⁹ | −0.216 | −514 | −506 | −506 | −509 | −456 | 2.65×10¹⁶ |
| 600 | 3×10¹⁹ | −0.159 | −420 | −411 | −411 | −414 | −361 | 7.87×10¹⁶ |
| 600 | 10²⁰ | −0.095 | −317 | −308 | −308 | −311 | −258 | 2.54×10¹⁷ |
| 600 | 3×10²⁰ | −0.035 | −224 | −216 | −216 | −219 | −166 | 7.02×10¹⁷ |
| 600 | 10²¹ | +0.037 | −126 | −119 | −119 | −122 | −69 | 1.80×10¹⁸ |
| 900 | 10¹⁷ | −0.747 | −960 | −957 | −957 | −958 | −947 | 1.45×10¹⁴ |
| 900 | 3×10¹⁷ | −0.662 | −866 | −862 | −862 | −863 | −852 | 4.35×10¹⁴ |
| 900 | 10¹⁸ | −0.569 | −762 | −758 | −758 | −759 | −749 | 1.45×10¹⁵ |
| 900 | 3×10¹⁸ | −0.483 | −667 | −664 | −663 | −665 | −654 | 4.35×10¹⁵ |
| 900 | 10¹⁹ | −0.390 | −564 | −560 | −560 | −561 | −550 | 1.45×10¹⁶ |
| 900 | 3×10¹⁹ | −0.304 | −469 | −465 | −465 | −466 | −456 | 4.32×10¹⁶ |
| 900 | 10²⁰ | −0.210 | −366 | −362 | −362 | −363 | −354 | 1.41×10¹⁷ |
| 900 | 3×10²⁰ | −0.123 | −272 | −269 | −268 | −269 | −265 | 4.04×10¹⁷ |
| 900 | 10²¹ | −0.022 | −171 | −169 | −169 | −169 | −181 | 1.14×10¹⁸ |

With four different tenths of the k-points left out of the fit, the mean S at 300 K and 10¹⁹ electrons per cm³ is −423.3, −423.1, −423.2 and −423.0.

### Limits

The error bar on a Seebeck coefficient from the bands alone is its largest change when a tenth of the k-points is left out of the fit. That covers the sampling alone, and not the functional or the model. Two of the holes' bands meet within 0.1 eV of the edge. The series rounds such a crossing, which can move the mass by more than its error bar. U − J is 1.6 eV on Mn d, as fixed by matching HSE06's moment in this compound. The moments were started opposed, as in the lowest of the calculated orders that fit this cell, and the cell ended with 0.0 μB. That state is kept at every temperature. Any open shell's filling is the one in which the run settled, and wasn't compared with others. No power factor is given. Moments that heat has disordered would scatter the carriers and change their bands, which this calculation leaves out. The holes are so heavy that they may hop, and the Seebeck coefficient of a band then doesn't apply. The electrons are so heavy that they may hop, and the Seebeck coefficient of a band then doesn't apply. The bands are taken as rigid, and as they are at 0 K. Whether the crystal can be doped so far, or survives these temperatures, isn't decided here.

## The gap against temperature of FrMnCl3 in polymorph S5

Structure: S5 (P1), 20 atoms
Spins: collinear, with opposed sublattices (Mn↑, Mn↑, Mn↓, Mn↓), held fully ordered at every temperature; U − J: Mn 1.6 eV, from the calculation of the Hubbard U

Atoms move even at 0 K, and that moves the band edges. The shift is found here by freezing the motion. In a supercell every phonon is given its root mean square amplitude at a temperature, with a random sign, and DFT gives the levels of that one arrangement. Each pattern of signs is calculated forward and reversed, which cancels every term that is odd in the displacements, and several patterns show how much is left of the cross terms between modes. The same signs serve at every temperature. Freezing the atoms is sound between levels that lie far more than a phonon's energy apart, and is rough for closer ones.

The levels are from VASP with r²SCAN+rVV10+U at a cutoff of 500 eV. The density is summed at the one wave vector (¼, ¼, ¼) of the supercell, which can split degenerate levels a little, and the wave vectors of the band edges are added with no weight. The weighted point alone sets the Fermi level, so the occupations that VASP prints at the others mean nothing, and the edges are found by counting bands. Only differences from the same supercell at rest are used. A single edge's shift is measured from the cell's mean electrostatic potential, and only the gap's is free of that reference.

### The magnetic state

The crystal's own cell was first run in r²SCAN+rVV10+U with its moment free, at 600 eV and on a 4×3×3 mesh. VASP's last line, and its levels at the edges, were:

```
   1 F= -.41870706E+03 E0= -.41870706E+03  d E =-.564016E-35  mag=     0.0000
 spin component 2
 k-point    12 :       0.0000    0.3333    0.3333
  band No.  band energies     occupation
     89       1.1881      1.00000
     90       1.2479      1.00000
     91       5.5924      0.00000
     92       5.7525      0.00000
 spin component 1
 k-point    12 :       0.0000    0.3333    0.3333
  band No.  band energies     occupation
     89       1.1928      1.00000
     90       1.2000      1.00000
     91       5.5863      0.00000
     92       5.7514      0.00000
```

The moments within the atoms' spheres, in μB, are +4.46 on Mn, +4.46 on Mn, −4.47 on Mn and −4.46 on Mn, and the gap is 4.338 eV. Every supercell is held at this cell's net moment, 0 μB for each cell in it, and takes these edges' wave vectors. The supercells' energies can't be compared with this one, as their cutoff and wave vectors differ.

### The supercells and their phonons

A displaced supercell samples only the phonons whose waves fit it, so it should be wide in every direction. Among the multiples of the cell of its size, the roundest was taken, and a smaller one to show how much the size matters.

| Supercell | Atoms | Rows, in the cell's vectors | Lengths (Å) | Volume (Å³) |
| --- | --- | --- | --- | --- |
| Main | 60 | −1 1 1; 0 1 −1; −2 0 1 | 12.37, 12.66, 14.08 | 1718 |
| Small | 20 | −1 0 0; 1 0 −1; 0 −1 0 | 7.31, 9.57, 9.58 | 573 |

The phonons come from PET-MAD, a potential learned from r²SCAN, which is the one meant here unless another is named, by displacements of 0.02 Å at DFT's lattice. Its atoms were first relaxed, and moved by at most 0.199 Å. The modes are then laid on DFT's own positions. All of that took 50 s of wall time on 16 virtual x86-64 CPUs (Intel(R) Xeon(R) Processor), loading included. The main supercell has 177 modes besides the translations, all real. Their frequencies in THz are:

```
0.66 0.66 0.76 0.76 0.76 0.77 0.77 0.77 0.83 0.83 0.83 0.90 0.90 1.01 1.01 1.03
1.03 1.05 1.05 1.06 1.06 1.08 1.09 1.09 1.12 1.12 1.12 1.13 1.13 1.14 1.15 1.15
1.21 1.24 1.39 1.39 1.65 1.65 1.66 1.66 1.71 1.75 2.38 2.38 2.41 2.41 2.42 2.42
2.43 2.44 2.44 2.45 2.45 2.46 2.46 2.46 2.49 2.56 2.56 2.56 3.11 3.12 3.12 3.26
3.26 3.28 3.31 3.31 3.31 3.95 3.98 3.98 4.00 4.03 4.12 4.12 4.16 4.16 4.27 4.28
4.28 4.34 4.35 4.35 4.67 4.67 4.69 4.69 4.69 4.70 4.70 4.70 4.71 4.71 4.72 4.72
4.93 4.93 4.93 4.94 4.94 4.97 5.02 5.02 5.03 5.22 5.24 5.28 5.28 5.34 5.34 5.38
5.38 5.39 5.39 5.39 5.40 5.55 5.55 5.58 5.60 5.63 5.63 5.64 5.64 5.65 5.65 5.73
5.73 5.87 5.89 5.89 6.51 6.51 6.67 6.69 6.70 6.70 6.91 6.91 6.92 6.95 6.98 6.98
7.02 7.02 7.03 7.11 7.11 7.13 7.13 7.14 7.16 7.21 7.21 7.22 7.25 7.25 7.35 7.35
7.38 7.39 7.39 7.39 7.40 7.42 7.45 7.45 7.48 7.49 7.49 7.50 7.52 7.52 7.72 7.80
7.80
```

A mode of angular frequency ω has the mean square amplitude σ² = (ħ/2ω) coth(ħω/2kT), in coordinates weighted by the square root of the mass. Summed over the modes, that gives each element's root mean square displacement along one axis, in pm:

| T (K) | Cl | Mn | Fr |
| --- | --- | --- | --- |
| 0 | 6.0 | 4.7 | 4.7 |
| 75 | 7.2 | 5.9 | 8.6 |
| 150 | 9.3 | 7.6 | 12.1 |
| 300 | 12.7 | 10.5 | 17.1 |
| 600 | 17.8 | 14.7 | 24.1 |

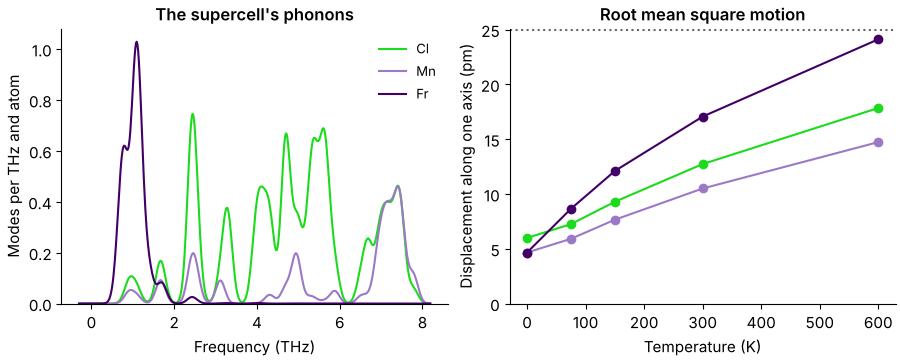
The phonons from which the supercell of 60 atoms is displaced, divided among the elements by their shares of each mode's kinetic energy (left), and each element's harmonic motion (right). Temperatures at which any element passes the dotted line aren't used.

Harmonic motion is taken as a guide only up to 25 pm, and the supercells are displaced as at 0, 300 and 600 K.

### The main supercell, of 60 atoms

At rest its 540 electrons fill 270 and 270 bands in the two spins. VASP's settings, its cycles and its levels round the gap were:

```
ENCUT = 500
EDIFF = 1.8e-05
NBANDS = 324
ISMEAR = 0
SIGMA = 0.02
ISPIN = 2
NUPDOWN = 0
LDAU = True
LDAUL = -1 2 -1
LDAUU = 0.0 1.6 0.0
METAGGA = R2SCAN
LUSE_VDW = True
BPARAM = 11.95
CPARAM = 0.0093
ISYM = -1
```

```
       N       E                     dE             d eps       ncg     rms          rms(c)
DAV:   1     0.817477757860E+04    0.81748E+04   -0.21864E+05  3075   0.157E+03
DAV:   2     0.897872817479E+03   -0.72769E+04   -0.69633E+04  4335   0.978E+02
DAV:   3    -0.945022288212E+03   -0.18429E+04   -0.17088E+04  5280   0.574E+02
DAV:   4    -0.134834598867E+04   -0.40332E+03   -0.39026E+03  5280   0.371E+02
DAV:   5    -0.141003581038E+04   -0.61690E+02   -0.60417E+02  5280   0.204E+02
DAV:   6    -0.142050107943E+04   -0.10465E+02   -0.10307E+02  5280   0.790E+01    0.408E+01
DAV:   7    -0.125683579449E+04    0.16367E+03   -0.18880E+02  4920   0.917E+01    0.201E+01
DAV:   8    -0.125640633696E+04    0.42946E+00   -0.32183E+01  5205   0.332E+01    0.140E+01
DAV:   9    -0.125570443225E+04    0.70190E+00   -0.11771E+01  5160   0.266E+01    0.825E+00
DAV:  10    -0.125577900460E+04   -0.74572E-01   -0.33910E+00  5175   0.102E+01    0.568E+00
DAV:  11    -0.125598120256E+04   -0.20220E+00   -0.17921E+00  3810   0.167E+01    0.187E+00
DAV:  12    -0.125596611764E+04    0.15085E-01   -0.30032E-01  4125   0.662E+00    0.117E+00
DAV:  13    -0.125597970305E+04   -0.13585E-01   -0.17556E-01  5220   0.236E+00    0.740E-01
DAV:  14    -0.125598306847E+04   -0.33654E-02   -0.25908E-02  5205   0.158E+00    0.542E-01
DAV:  15    -0.125598556430E+04   -0.24958E-02   -0.16279E-02  5115   0.106E+00    0.247E-01
DAV:  16    -0.125598548825E+04    0.76054E-04   -0.43403E-03  4770   0.428E-01    0.190E-01
DAV:  17    -0.125598430237E+04    0.11859E-02   -0.15739E-03  5025   0.205E-01    0.978E-02
DAV:  18    -0.125598420636E+04    0.96008E-04   -0.44482E-04  4695   0.191E-01    0.778E-02
DAV:  19    -0.125598430706E+04   -0.10070E-03   -0.91891E-05  2565   0.945E-02    0.560E-02
DAV:  20    -0.125598432815E+04   -0.21084E-04   -0.29569E-04  3705   0.733E-02    0.186E-02
DAV:  21    -0.125598434032E+04   -0.12171E-04   -0.17039E-05  1980   0.491E-02
   1 F= -.12559843E+04 E0= -.12559843E+04  d E =-.363201E-49  mag=    -0.0000
```

```
 spin component 2
 k-point     2 :      -0.3334    0.0000    0.3333
  band No.  band energies     occupation
    265       1.1133      1.00000
    266       1.1339      1.00000
    267       1.1821      1.00000
    268       1.1836      1.00000
    269       1.1892      1.00000
    270       1.2490      1.00000
    271       5.5975      0.00000
    272       5.7364      0.00000
    273       5.7366      0.00000
    274       5.7570      0.00000
    275       5.7624      0.00000
    276       5.7627      0.00000
 spin component 1
 k-point     2 :      -0.3334    0.0000    0.3333
  band No.  band energies     occupation
    265       1.0741      1.00000
    266       1.1704      1.00000
    267       1.1705      1.00000
    268       1.1804      1.00000
    269       1.1940      1.00000
    270       1.2010      1.00000
    271       5.5909      0.00000
    272       5.7141      0.00000
    273       5.7142      0.00000
    274       5.7557      0.00000
    275       5.7813      0.00000
    276       5.7813      0.00000
```
The first 12 valence levels, from the gap outwards: 1.2490 1.1892 1.1836 1.1821 1.1339 1.1133 1.1121 1.0414 1.0413 1.0032 1.0030 0.9680

In the supercell's zone the valence edge lies at (−0.333, 0, 0.333) in spin 2, and the conduction edge at (−0.333, 0, 0.333) in spin 1 (the other spin's is within 10 meV). The gap at rest is 5.5909 − 1.2490 = 4.3419 eV, the energy is −1255.9843 eV, and the root mean square force 0.040 eV/Å.

Vibrations mix levels that are closer than a phonon's energy, which here reaches 32 meV. So each edge is followed as the mean of a group of levels, cut off at the widest spacing that starts within 35 meV of the edge and ends beyond 35 meV. That is one level for the valence edge, at 1.2490 eV, and one level for the conduction edge, at 5.5909 eV. Their separation at rest is 4.3419 eV, and its change is taken as the gap's shift.

#### Main supercell at 0 K

Pattern 1, forward: 24 cycles, energy −1255.2566 eV, root mean square force 0.205 eV/Å.

```
 spin component 2
 k-point     2 :      -0.3334    0.0000    0.3333
  band No.  band energies     occupation
    265       1.1006      1.00000
    266       1.1483      1.00000
    267       1.1870      1.00000
    268       1.2635      1.00000
    269       1.2686      1.00000
    270       1.3061      1.00000
    271       5.5708      0.00000
    272       5.6865      0.00000
    273       5.7038      0.00000
    274       5.7542      0.00000
    275       5.7730      0.00000
    276       5.7825      0.00000
 spin component 1
 k-point     2 :      -0.3334    0.0000    0.3333
  band No.  band energies     occupation
    265       1.1506      1.00000
    266       1.1957      1.00000
    267       1.2006      1.00000
    268       1.2752      1.00000
    269       1.2860      1.00000
    270       1.2927      1.00000
    271       5.4483      0.00000
    272       5.5211      0.00000
    273       5.5910      0.00000
    274       5.6070      0.00000
    275       5.6663      0.00000
    276       5.6805      0.00000
```
The first 12 valence levels, from the gap outwards: 1.3061 1.2686 1.2635 1.1870 1.1483 1.1006 1.0805 1.0556 0.9174 0.8086 0.7912 0.6756

Pattern 1, reversed: 23 cycles, energy −1255.2841 eV, root mean square force 0.208 eV/Å.

```
 spin component 2
 k-point     2 :      -0.3334    0.0000    0.3333
  band No.  band energies     occupation
    265       1.1362      1.00000
    266       1.2058      1.00000
    267       1.2332      1.00000
    268       1.3074      1.00000
    269       1.3448      1.00000
    270       1.4527      1.00000
    271       5.5504      0.00000
    272       5.6589      0.00000
    273       5.6871      0.00000
    274       5.7158      0.00000
    275       5.7460      0.00000
    276       5.7480      0.00000
 spin component 1
 k-point     2 :      -0.3334    0.0000    0.3333
  band No.  band energies     occupation
    265       1.0792      1.00000
    266       1.1239      1.00000
    267       1.1662      1.00000
    268       1.2012      1.00000
    269       1.2442      1.00000
    270       1.2783      1.00000
    271       5.5749      0.00000
    272       5.6853      0.00000
    273       5.6970      0.00000
    274       5.7322      0.00000
    275       5.7792      0.00000
    276       5.7850      0.00000
```
The first 12 valence levels, from the gap outwards: 1.4527 1.3448 1.3074 1.2332 1.2058 1.1362 1.1284 1.0563 1.0212 1.0149 0.9958 0.9437

Pattern 2, forward: 23 cycles, energy −1255.2150 eV, root mean square force 0.231 eV/Å.

```
 spin component 2
 k-point     2 :      -0.3334    0.0000    0.3333
  band No.  band energies     occupation
    265       1.1146      1.00000
    266       1.1191      1.00000
    267       1.1638      1.00000
    268       1.2396      1.00000
    269       1.3646      1.00000
    270       1.5662      1.00000
    271       5.5132      0.00000
    272       5.6344      0.00000
    273       5.6608      0.00000
    274       5.6795      0.00000
    275       5.7216      0.00000
    276       5.7747      0.00000
 spin component 1
 k-point     2 :      -0.3334    0.0000    0.3333
  band No.  band energies     occupation
    265       1.1231      1.00000
    266       1.1645      1.00000
    267       1.2170      1.00000
    268       1.2834      1.00000
    269       1.3353      1.00000
    270       1.3771      1.00000
    271       5.5363      0.00000
    272       5.6379      0.00000
    273       5.6591      0.00000
    274       5.7176      0.00000
    275       5.7232      0.00000
    276       5.7382      0.00000
```
The first 12 valence levels, from the gap outwards: 1.5662 1.3646 1.2396 1.1638 1.1191 1.1146 1.0555 1.0294 1.0167 0.9515 0.8788 0.8531

Pattern 2, reversed: 23 cycles, energy −1255.2583 eV, root mean square force 0.222 eV/Å.

```
 spin component 2
 k-point     2 :      -0.3334    0.0000    0.3333
  band No.  band energies     occupation
    265       1.1135      1.00000
    266       1.1482      1.00000
    267       1.2099      1.00000
    268       1.2367      1.00000
    269       1.2812      1.00000
    270       1.3806      1.00000
    271       5.5518      0.00000
    272       5.6529      0.00000
    273       5.6859      0.00000
    274       5.7103      0.00000
    275       5.7474      0.00000
    276       5.7666      0.00000
 spin component 1
 k-point     2 :      -0.3334    0.0000    0.3333
  band No.  band energies     occupation
    265       1.1180      1.00000
    266       1.1522      1.00000
    267       1.2235      1.00000
    268       1.2626      1.00000
    269       1.2836      1.00000
    270       1.4437      1.00000
    271       5.5110      0.00000
    272       5.6040      0.00000
    273       5.6855      0.00000
    274       5.6963      0.00000
    275       5.7078      0.00000
    276       5.7255      0.00000
```
The first 12 valence levels, from the gap outwards: 1.3806 1.2812 1.2367 1.2099 1.1482 1.1135 1.0440 1.0173 0.9841 0.9460 0.8521 0.8189

Pattern 3, forward: 24 cycles, energy −1255.2469 eV, root mean square force 0.220 eV/Å.

```
 spin component 2
 k-point     2 :      -0.3334    0.0000    0.3333
  band No.  band energies     occupation
    265       1.0980      1.00000
    266       1.1314      1.00000
    267       1.1936      1.00000
    268       1.2687      1.00000
    269       1.3110      1.00000
    270       1.3743      1.00000
    271       5.5212      0.00000
    272       5.6388      0.00000
    273       5.7093      0.00000
    274       5.7218      0.00000
    275       5.7310      0.00000
    276       5.7471      0.00000
 spin component 1
 k-point     2 :      -0.3334    0.0000    0.3333
  band No.  band energies     occupation
    265       1.1283      1.00000
    266       1.1574      1.00000
    267       1.1714      1.00000
    268       1.2174      1.00000
    269       1.2544      1.00000
    270       1.3599      1.00000
    271       5.4865      0.00000
    272       5.6175      0.00000
    273       5.6553      0.00000
    274       5.6695      0.00000
    275       5.7110      0.00000
    276       5.7338      0.00000
```
The first 12 valence levels, from the gap outwards: 1.3743 1.3110 1.2687 1.1936 1.1314 1.0980 1.0677 1.0243 0.9989 0.9473 0.9102 0.7434

Pattern 3, reversed: 23 cycles, energy −1255.2426 eV, root mean square force 0.222 eV/Å.

```
 spin component 2
 k-point     2 :      -0.3334    0.0000    0.3333
  band No.  band energies     occupation
    265       1.1627      1.00000
    266       1.1767      1.00000
    267       1.2031      1.00000
    268       1.2690      1.00000
    269       1.3075      1.00000
    270       1.4239      1.00000
    271       5.5253      0.00000
    272       5.6574      0.00000
    273       5.6981      0.00000
    274       5.7079      0.00000
    275       5.7178      0.00000
    276       5.7453      0.00000
 spin component 1
 k-point     2 :      -0.3334    0.0000    0.3333
  band No.  band energies     occupation
    265       1.1286      1.00000
    266       1.1678      1.00000
    267       1.1926      1.00000
    268       1.2333      1.00000
    269       1.2508      1.00000
    270       1.2637      1.00000
    271       5.5064      0.00000
    272       5.6316      0.00000
    273       5.6702      0.00000
    274       5.6883      0.00000
    275       5.7158      0.00000
    276       5.7643      0.00000
```
The first 12 valence levels, from the gap outwards: 1.4239 1.3075 1.2690 1.2031 1.1767 1.1627 1.0949 1.0844 1.0208 0.9735 0.8696 0.7992

| Pattern | Separation, forward (eV) | Reversed (eV) | Their mean (eV) | Less that at rest (meV) | Valence edge's shift (meV) | Conduction edge's shift (meV) |
| --- | --- | --- | --- | --- | --- | --- |
| 1 | 4.1422 | 4.1222 | 4.1322 | −209.7 | +130.4 | −79.3 |
| 2 | 3.9701 | 4.1304 | 4.0503 | −291.7 | +224.4 | −67.3 |
| 3 | 4.1122 | 4.0825 | 4.0974 | −244.6 | +150.1 | −94.5 |

The mean shift of the gap is −248.6 meV, with a standard error of 23.7 meV over the 3 patterns.

#### Main supercell at 300 K

Pattern 1, forward: 23 cycles, energy −1253.3934 eV, root mean square force 0.336 eV/Å.

```
 spin component 2
 k-point     2 :      -0.3334    0.0000    0.3333
  band No.  band energies     occupation
    265       1.0858      1.00000
    266       1.1031      1.00000
    267       1.1347      1.00000
    268       1.2423      1.00000
    269       1.3374      1.00000
    270       1.4148      1.00000
    271       5.5111      0.00000
    272       5.5855      0.00000
    273       5.6630      0.00000
    274       5.7117      0.00000
    275       5.7195      0.00000
    276       5.7339      0.00000
 spin component 1
 k-point     2 :      -0.3334    0.0000    0.3333
  band No.  band energies     occupation
    265       1.1271      1.00000
    266       1.2067      1.00000
    267       1.2179      1.00000
    268       1.3335      1.00000
    269       1.3610      1.00000
    270       1.3969      1.00000
    271       5.3366      0.00000
    272       5.4384      0.00000
    273       5.5134      0.00000
    274       5.5387      0.00000
    275       5.5565      0.00000
    276       5.5678      0.00000
```
The first 12 valence levels, from the gap outwards: 1.4148 1.3374 1.2423 1.1347 1.1031 1.0858 1.0379 0.9783 0.8681 0.7650 0.6217 0.5626

Pattern 1, reversed: 23 cycles, energy −1253.4476 eV, root mean square force 0.339 eV/Å.

```
 spin component 2
 k-point     2 :      -0.3334    0.0000    0.3333
  band No.  band energies     occupation
    265       1.1938      1.00000
    266       1.2067      1.00000
    267       1.2170      1.00000
    268       1.3654      1.00000
    269       1.4255      1.00000
    270       1.5449      1.00000
    271       5.4460      0.00000
    272       5.5827      0.00000
    273       5.6174      0.00000
    274       5.6464      0.00000
    275       5.6517      0.00000
    276       5.6922      0.00000
 spin component 1
 k-point     2 :      -0.3334    0.0000    0.3333
  band No.  band energies     occupation
    265       1.0825      1.00000
    266       1.1020      1.00000
    267       1.1884      1.00000
    268       1.2202      1.00000
    269       1.2967      1.00000
    270       1.3451      1.00000
    271       5.5087      0.00000
    272       5.6129      0.00000
    273       5.6779      0.00000
    274       5.6897      0.00000
    275       5.6965      0.00000
    276       5.7284      0.00000
```
The first 12 valence levels, from the gap outwards: 1.5449 1.4255 1.3654 1.2170 1.2067 1.1938 1.1045 1.0579 1.0198 0.9921 0.9182 0.8348

Pattern 2, forward: 23 cycles, energy −1253.1868 eV, root mean square force 0.397 eV/Å.

```
 spin component 2
 k-point     2 :      -0.3334    0.0000    0.3333
  band No.  band energies     occupation
    265       1.0912      1.00000
    266       1.1281      1.00000
    267       1.2024      1.00000
    268       1.3454      1.00000
    269       1.4148      1.00000
    270       1.7218      1.00000
    271       5.4010      0.00000
    272       5.5226      0.00000
    273       5.5515      0.00000
    274       5.5681      0.00000
    275       5.6829      0.00000
    276       5.7448      0.00000
 spin component 1
 k-point     2 :      -0.3334    0.0000    0.3333
  band No.  band energies     occupation
    265       1.1156      1.00000
    266       1.1687      1.00000
    267       1.1999      1.00000
    268       1.2757      1.00000
    269       1.4086      1.00000
    270       1.5889      1.00000
    271       5.4554      0.00000
    272       5.5431      0.00000
    273       5.5695      0.00000
    274       5.6349      0.00000
    275       5.6636      0.00000
    276       5.6746      0.00000
```
The first 12 valence levels, from the gap outwards: 1.7218 1.4148 1.3454 1.2024 1.1281 1.0912 1.0228 0.9807 0.9557 0.8894 0.7841 0.7219

Pattern 2, reversed: 23 cycles, energy −1253.3078 eV, root mean square force 0.369 eV/Å.

```
 spin component 2
 k-point     2 :      -0.3334    0.0000    0.3333
  band No.  band energies     occupation
    265       1.0639      1.00000
    266       1.1383      1.00000
    267       1.2064      1.00000
    268       1.2627      1.00000
    269       1.3092      1.00000
    270       1.5113      1.00000
    271       5.4836      0.00000
    272       5.5601      0.00000
    273       5.6081      0.00000
    274       5.6198      0.00000
    275       5.6272      0.00000
    276       5.6656      0.00000
 spin component 1
 k-point     2 :      -0.3334    0.0000    0.3333
  band No.  band energies     occupation
    265       1.0905      1.00000
    266       1.1589      1.00000
    267       1.2931      1.00000
    268       1.3269      1.00000
    269       1.3480      1.00000
    270       1.6283      1.00000
    271       5.3920      0.00000
    272       5.5235      0.00000
    273       5.5440      0.00000
    274       5.5980      0.00000
    275       5.6488      0.00000
    276       5.6684      0.00000
```
The first 12 valence levels, from the gap outwards: 1.5113 1.3092 1.2627 1.2064 1.1383 1.0639 0.9802 0.9647 0.9328 0.8754 0.7328 0.7147

Pattern 3, forward: 23 cycles, energy −1253.3324 eV, root mean square force 0.366 eV/Å.

```
 spin component 2
 k-point     2 :      -0.3334    0.0000    0.3333
  band No.  band energies     occupation
    265       1.0940      1.00000
    266       1.1238      1.00000
    267       1.2648      1.00000
    268       1.3264      1.00000
    269       1.4003      1.00000
    270       1.4618      1.00000
    271       5.4242      0.00000
    272       5.5330      0.00000
    273       5.6315      0.00000
    274       5.6502      0.00000
    275       5.6806      0.00000
    276       5.6991      0.00000
 spin component 1
 k-point     2 :      -0.3334    0.0000    0.3333
  band No.  band energies     occupation
    265       1.1315      1.00000
    266       1.1699      1.00000
    267       1.1986      1.00000
    268       1.2952      1.00000
    269       1.3307      1.00000
    270       1.4879      1.00000
    271       5.3710      0.00000
    272       5.5171      0.00000
    273       5.5421      0.00000
    274       5.5593      0.00000
    275       5.6165      0.00000
    276       5.6354      0.00000
```
The first 12 valence levels, from the gap outwards: 1.4618 1.4003 1.3264 1.2648 1.1238 1.0940 1.0278 0.9728 0.9441 0.8601 0.7921 0.6027

Pattern 3, reversed: 24 cycles, energy −1253.2015 eV, root mean square force 0.381 eV/Å.

```
 spin component 2
 k-point     2 :      -0.3334    0.0000    0.3333
  band No.  band energies     occupation
    265       1.1759      1.00000
    266       1.2111      1.00000
    267       1.2420      1.00000
    268       1.3271      1.00000
    269       1.3734      1.00000
    270       1.6249      1.00000
    271       5.3781      0.00000
    272       5.5371      0.00000
    273       5.5755      0.00000
    274       5.6087      0.00000
    275       5.6684      0.00000
    276       5.7083      0.00000
 spin component 1
 k-point     2 :      -0.3334    0.0000    0.3333
  band No.  band energies     occupation
    265       1.1297      1.00000
    266       1.1841      1.00000
    267       1.2442      1.00000
    268       1.2721      1.00000
    269       1.3001      1.00000
    270       1.3136      1.00000
    271       5.3420      0.00000
    272       5.4770      0.00000
    273       5.5114      0.00000
    274       5.5379      0.00000
    275       5.6419      0.00000
    276       5.6525      0.00000
```
The first 12 valence levels, from the gap outwards: 1.6249 1.3734 1.3271 1.2420 1.2111 1.1759 1.1509 1.0698 0.9144 0.8445 0.7321 0.6013

| Pattern | Separation, forward (eV) | Reversed (eV) | Their mean (eV) | Less that at rest (meV) | Valence edge's shift (meV) | Conduction edge's shift (meV) |
| --- | --- | --- | --- | --- | --- | --- |
| 1 | 3.9218 | 3.9638 | 3.9428 | −399.1 | +230.8 | −168.3 |
| 2 | 3.7336 | 3.8807 | 3.8072 | −534.8 | +367.6 | −167.2 |
| 3 | 3.9092 | 3.7171 | 3.8131 | −528.8 | +294.3 | −234.4 |

The mean shift of the gap is −487.5 meV, with a standard error of 44.3 meV over the 3 patterns.

#### Main supercell at 600 K

Pattern 1, forward: 23 cycles, energy −1250.6347 eV, root mean square force 0.530 eV/Å.

```
 spin component 2
 k-point     2 :      -0.3334    0.0000    0.3333
  band No.  band energies     occupation
    265       1.0477      1.00000
    266       1.0831      1.00000
    267       1.1500      1.00000
    268       1.2366      1.00000
    269       1.4001      1.00000
    270       1.4914      1.00000
    271       5.4133      0.00000
    272       5.4774      0.00000
    273       5.6168      0.00000
    274       5.6347      0.00000
    275       5.6548      0.00000
    276       5.6655      0.00000
 spin component 1
 k-point     2 :      -0.3334    0.0000    0.3333
  band No.  band energies     occupation
    265       1.1394      1.00000
    266       1.2289      1.00000
    267       1.2526      1.00000
    268       1.3720      1.00000
    269       1.4359      1.00000
    270       1.4853      1.00000
    271       5.1791      0.00000
    272       5.3209      0.00000
    273       5.3618      0.00000
    274       5.4098      0.00000
    275       5.4272      0.00000
    276       5.4468      0.00000
```
The first 12 valence levels, from the gap outwards: 1.4914 1.4001 1.2366 1.1500 1.0831 1.0477 1.0347 0.8931 0.7956 0.6822 0.5147 0.4585

Pattern 1, reversed: 24 cycles, energy −1250.7655 eV, root mean square force 0.515 eV/Å.

```
 spin component 2
 k-point     2 :      -0.3334    0.0000    0.3333
  band No.  band energies     occupation
    265       1.1966      1.00000
    266       1.2102      1.00000
    267       1.2458      1.00000
    268       1.4359      1.00000
    269       1.5385      1.00000
    270       1.6788      1.00000
    271       5.3037      0.00000
    272       5.5086      0.00000
    273       5.5275      0.00000
    274       5.5562      0.00000
    275       5.5646      0.00000
    276       5.6213      0.00000
 spin component 1
 k-point     2 :      -0.3334    0.0000    0.3333
  band No.  band energies     occupation
    265       1.0547      1.00000
    266       1.0795      1.00000
    267       1.2080      1.00000
    268       1.2508      1.00000
    269       1.3356      1.00000
    270       1.4330      1.00000
    271       5.4002      0.00000
    272       5.5427      0.00000
    273       5.5732      0.00000
    274       5.6253      0.00000
    275       5.6426      0.00000
    276       5.6499      0.00000
```
The first 12 valence levels, from the gap outwards: 1.6788 1.5385 1.4359 1.2458 1.2102 1.1966 1.0835 1.0583 0.9786 0.9494 0.8569 0.7341

Pattern 2, forward: 24 cycles, energy −1250.2361 eV, root mean square force 0.617 eV/Å.

```
 spin component 2
 k-point     2 :      -0.3334    0.0000    0.3333
  band No.  band energies     occupation
    265       1.0478      1.00000
    266       1.1392      1.00000
    267       1.2066      1.00000
    268       1.4436      1.00000
    269       1.5230      1.00000
    270       1.9497      1.00000
    271       5.2735      0.00000
    272       5.3930      0.00000
    273       5.4254      0.00000
    274       5.4808      0.00000
    275       5.6227      0.00000
    276       5.6916      0.00000
 spin component 1
 k-point     2 :      -0.3334    0.0000    0.3333
  band No.  band energies     occupation
    265       1.1102      1.00000
    266       1.1804      1.00000
    267       1.1930      1.00000
    268       1.3153      1.00000
    269       1.5293      1.00000
    270       1.7474      1.00000
    271       5.3433      0.00000
    272       5.4260      0.00000
    273       5.4721      0.00000
    274       5.5276      0.00000
    275       5.5713      0.00000
    276       5.5910      0.00000
```
The first 12 valence levels, from the gap outwards: 1.9497 1.5230 1.4436 1.2066 1.1392 1.0478 0.9674 0.9184 0.8893 0.8118 0.6923 0.5991

Pattern 2, reversed: 23 cycles, energy −1250.5168 eV, root mean square force 0.558 eV/Å.

```
 spin component 2
 k-point     2 :      -0.3334    0.0000    0.3333
  band No.  band energies     occupation
    265       1.0300      1.00000
    266       1.1357      1.00000
    267       1.1894      1.00000
    268       1.3067      1.00000
    269       1.3438      1.00000
    270       1.6338      1.00000
    271       5.3902      0.00000
    272       5.4590      0.00000
    273       5.4955      0.00000
    274       5.5120      0.00000
    275       5.5343      0.00000
    276       5.6103      0.00000
 spin component 1
 k-point     2 :      -0.3334    0.0000    0.3333
  band No.  band energies     occupation
    265       1.0972      1.00000
    266       1.1701      1.00000
    267       1.3713      1.00000
    268       1.4050      1.00000
    269       1.4240      1.00000
    270       1.8159      1.00000
    271       5.2485      0.00000
    272       5.3996      0.00000
    273       5.4267      0.00000
    274       5.4758      0.00000
    275       5.5709      0.00000
    276       5.5803      0.00000
```
The first 12 valence levels, from the gap outwards: 1.6338 1.3438 1.3067 1.1894 1.1357 1.0300 0.9360 0.9071 0.8737 0.8132 0.6203 0.5871

Pattern 3, forward: 23 cycles, energy −1250.6404 eV, root mean square force 0.540 eV/Å.

```
 spin component 2
 k-point     2 :      -0.3334    0.0000    0.3333
  band No.  band energies     occupation
    265       1.0849      1.00000
    266       1.1144      1.00000
    267       1.3194      1.00000
    268       1.3416      1.00000
    269       1.4953      1.00000
    270       1.5486      1.00000
    271       5.3108      0.00000
    272       5.4180      0.00000
    273       5.5355      0.00000
    274       5.5698      0.00000
    275       5.6080      0.00000
    276       5.6266      0.00000
 spin component 1
 k-point     2 :      -0.3334    0.0000    0.3333
  band No.  band energies     occupation
    265       1.1361      1.00000
    266       1.1830      1.00000
    267       1.2204      1.00000
    268       1.3598      1.00000
    269       1.4077      1.00000
    270       1.6137      1.00000
    271       5.2515      0.00000
    272       5.4213      0.00000
    273       5.4358      0.00000
    274       5.4541      0.00000
    275       5.5150      0.00000
    276       5.5442      0.00000
```
The first 12 valence levels, from the gap outwards: 1.5486 1.4953 1.3416 1.3194 1.1144 1.0849 0.9900 0.9410 0.8844 0.7967 0.6927 0.5183

Pattern 3, reversed: 23 cycles, energy −1250.1798 eV, root mean square force 0.590 eV/Å.

```
 spin component 2
 k-point     2 :      -0.3334    0.0000    0.3333
  band No.  band energies     occupation
    265       1.1992      1.00000
    266       1.2583      1.00000
    267       1.2909      1.00000
    268       1.3821      1.00000
    269       1.4463      1.00000
    270       1.8332      1.00000
    271       5.2310      0.00000
    272       5.3803      0.00000
    273       5.4502      0.00000
    274       5.5212      0.00000
    275       5.6224      0.00000
    276       5.6616      0.00000
 spin component 1
 k-point     2 :      -0.3334    0.0000    0.3333
  band No.  band energies     occupation
    265       1.1315      1.00000
    266       1.1879      1.00000
    267       1.2947      1.00000
    268       1.3153      1.00000
    269       1.3482      1.00000
    270       1.3728      1.00000
    271       5.1810      0.00000
    272       5.3125      0.00000
    273       5.3571      0.00000
    274       5.3928      0.00000
    275       5.5033      0.00000
    276       5.5179      0.00000
```
The first 12 valence levels, from the gap outwards: 1.8332 1.4463 1.3821 1.2909 1.2583 1.1992 1.1751 1.0184 0.8066 0.7416 0.6138 0.4518

| Pattern | Separation, forward (eV) | Reversed (eV) | Their mean (eV) | Less that at rest (meV) | Valence edge's shift (meV) | Conduction edge's shift (meV) |
| --- | --- | --- | --- | --- | --- | --- |
| 1 | 3.6877 | 3.7214 | 3.7046 | −637.4 | +336.1 | −301.3 |
| 2 | 3.3936 | 3.6147 | 3.5042 | −837.8 | +542.7 | −295.0 |
| 3 | 3.7029 | 3.3478 | 3.5254 | −816.6 | +441.9 | −374.6 |

The mean shift of the gap is −763.9 meV, with a standard error of 63.6 meV over the 3 patterns.

### The small supercell, of 20 atoms

At rest its 180 electrons fill 90 and 90 bands in the two spins. VASP's settings, its cycles and its levels round the gap were:

```
ENCUT = 500
EDIFF = 6e-06
NBANDS = 108
ISMEAR = 0
SIGMA = 0.02
ISPIN = 2
NUPDOWN = 0
LDAU = True
LDAUL = -1 2 -1
LDAUU = 0.0 1.6 0.0
METAGGA = R2SCAN
LUSE_VDW = True
BPARAM = 11.95
CPARAM = 0.0093
ISYM = -1
```

```
       N       E                     dE             d eps       ncg     rms          rms(c)
DAV:   1     0.273197139108E+04    0.27320E+04   -0.73340E+04   992   0.160E+03
DAV:   2     0.184425680998E+03   -0.25475E+04   -0.24515E+04  1504   0.961E+02
DAV:   3    -0.372177667364E+03   -0.55660E+03   -0.52789E+03  1712   0.514E+02
DAV:   4    -0.461712100115E+03   -0.89534E+02   -0.87784E+02  1688   0.258E+02
DAV:   5    -0.472108630522E+03   -0.10397E+02   -0.10224E+02  1696   0.994E+01
DAV:   6    -0.473883102342E+03   -0.17745E+01   -0.17460E+01  1664   0.316E+01    0.235E+01
DAV:   7    -0.419033071250E+03    0.54850E+02   -0.62889E+01  1560   0.863E+01    0.116E+01
DAV:   8    -0.418836058900E+03    0.19701E+00   -0.10152E+01  1688   0.321E+01    0.798E+00
DAV:   9    -0.418599616497E+03    0.23644E+00   -0.36547E+00  1632   0.249E+01    0.472E+00
DAV:  10    -0.418619070140E+03   -0.19454E-01   -0.98807E-01  1520   0.681E+00    0.293E+00
DAV:  11    -0.418682387013E+03   -0.63317E-01   -0.39216E-01  1272   0.126E+01    0.100E+00
DAV:  12    -0.418676715950E+03    0.56711E-02   -0.77818E-02  1548   0.471E+00    0.627E-01
DAV:  13    -0.418679090095E+03   -0.23741E-02   -0.28037E-02  1648   0.123E+00    0.359E-01
DAV:  14    -0.418680142520E+03   -0.10524E-02   -0.44229E-03  1636   0.866E-01    0.202E-01
DAV:  15    -0.418680051638E+03    0.90882E-04   -0.20552E-03  1664   0.702E-01    0.112E-01
DAV:  16    -0.418679908215E+03    0.14342E-03   -0.64925E-04  1572   0.193E-01    0.609E-02
DAV:  17    -0.418679703446E+03    0.20477E-03   -0.20253E-04  1512   0.214E-01    0.240E-02
DAV:  18    -0.418679745813E+03   -0.42368E-04   -0.29673E-05   856   0.708E-02    0.190E-02
DAV:  19    -0.418679768107E+03   -0.22293E-04   -0.54490E-05  1112   0.430E-02    0.104E-02
DAV:  20    -0.418679770923E+03   -0.28165E-05   -0.44737E-06   652   0.453E-02
   1 F= -.41867977E+03 E0= -.41867977E+03  d E =-.315829E-53  mag=    -0.0000
```

```
 spin component 2
 k-point     2 :       0.0000   -0.3333   -0.3333
  band No.  band energies     occupation
     85       0.0190      1.00000
     86       0.0246      1.00000
     87       0.9669      1.00000
     88       1.1337      1.00000
     89       1.1876      1.00000
     90       1.2490      1.00000
     91       5.5966      0.00000
     92       5.7564      0.00000
     93       5.8057      0.00000
     94       5.8066      0.00000
     95       5.8786      0.00000
     96       5.9510      0.00000
 spin component 1
 k-point     2 :       0.0000   -0.3333   -0.3333
  band No.  band energies     occupation
     85       0.0187      1.00000
     86       0.0249      1.00000
     87       0.9711      1.00000
     88       1.1796      1.00000
     89       1.1926      1.00000
     90       1.1997      1.00000
     91       5.5907      0.00000
     92       5.7561      0.00000
     93       5.7984      0.00000
     94       5.8004      0.00000
     95       5.8892      0.00000
     96       5.9587      0.00000
```

In the supercell's zone the valence edge lies at (0, −0.333, −0.333) in spin 2, and the conduction edge at (0, −0.333, −0.333) in spin 1 (the other spin's is within 10 meV). The gap at rest is 5.5907 − 1.2490 = 4.3417 eV, the energy is −418.6798 eV, and the root mean square force 0.041 eV/Å.

Vibrations mix levels that are closer than a phonon's energy, which here reaches 32 meV. So each edge is followed as the mean of a group of levels, cut off at the widest spacing that starts within 35 meV of the edge and ends beyond 35 meV. That is one level for the valence edge, at 1.2490 eV, and one level for the conduction edge, at 5.5907 eV. Their separation at rest is 4.3417 eV, and its change is taken as the gap's shift.

#### Small supercell at 300 K

Pattern 1, forward: 22 cycles, energy −417.7971 eV, root mean square force 0.346 eV/Å.

```
 spin component 2
 k-point     2 :       0.0000   -0.3333   -0.3333
  band No.  band energies     occupation
     85       0.1797      1.00000
     86       0.2299      1.00000
     87       0.8903      1.00000
     88       1.0584      1.00000
     89       1.2644      1.00000
     90       1.3325      1.00000
     91       5.5211      0.00000
     92       5.6893      0.00000
     93       5.7367      0.00000
     94       5.7649      0.00000
     95       5.8275      0.00000
     96       5.8888      0.00000
 spin component 1
 k-point     2 :       0.0000   -0.3333   -0.3333
  band No.  band energies     occupation
     85       0.1379      1.00000
     86       0.1839      1.00000
     87       0.9366      1.00000
     88       1.0394      1.00000
     89       1.1827      1.00000
     90       1.3482      1.00000
     91       5.4922      0.00000
     92       5.7144      0.00000
     93       5.7540      0.00000
     94       5.7743      0.00000
     95       5.9036      0.00000
     96       5.9642      0.00000
```

Pattern 1, reversed: 19 cycles, energy −417.8401 eV, root mean square force 0.333 eV/Å.

```
 spin component 2
 k-point     2 :       0.0000   -0.3333   -0.3333
  band No.  band energies     occupation
     85       0.1092      1.00000
     86       0.1738      1.00000
     87       0.8435      1.00000
     88       1.1023      1.00000
     89       1.2027      1.00000
     90       1.2945      1.00000
     91       5.4309      0.00000
     92       5.6985      0.00000
     93       5.7347      0.00000
     94       5.7612      0.00000
     95       5.7871      0.00000
     96       5.8893      0.00000
 spin component 1
 k-point     2 :       0.0000   -0.3333   -0.3333
  band No.  band energies     occupation
     85       0.1023      1.00000
     86       0.1368      1.00000
     87       0.9302      1.00000
     88       1.0263      1.00000
     89       1.1305      1.00000
     90       1.2365      1.00000
     91       5.4613      0.00000
     92       5.7148      0.00000
     93       5.7375      0.00000
     94       5.7476      0.00000
     95       5.8172      0.00000
     96       5.9106      0.00000
```

Pattern 2, forward: 20 cycles, energy −417.8711 eV, root mean square force 0.355 eV/Å.

```
 spin component 2
 k-point     2 :       0.0000   -0.3333   -0.3333
  band No.  band energies     occupation
     85       0.1256      1.00000
     86       0.1869      1.00000
     87       0.9201      1.00000
     88       0.9987      1.00000
     89       1.1401      1.00000
     90       1.3804      1.00000
     91       5.6454      0.00000
     92       5.8109      0.00000
     93       5.8367      0.00000
     94       5.8812      0.00000
     95       5.9931      0.00000
     96       6.0590      0.00000
 spin component 1
 k-point     2 :       0.0000   -0.3333   -0.3333
  band No.  band energies     occupation
     85       0.1502      1.00000
     86       0.1966      1.00000
     87       1.0963      1.00000
     88       1.2725      1.00000
     89       1.3985      1.00000
     90       1.4751      1.00000
     91       5.5673      0.00000
     92       5.6973      0.00000
     93       5.7335      0.00000
     94       5.7499      0.00000
     95       5.8237      0.00000
     96       5.8909      0.00000
```

Pattern 2, reversed: 19 cycles, energy −417.8968 eV, root mean square force 0.334 eV/Å.

```
 spin component 2
 k-point     2 :       0.0000   -0.3333   -0.3333
  band No.  band energies     occupation
     85       0.0733      1.00000
     86       0.2761      1.00000
     87       0.8404      1.00000
     88       0.9833      1.00000
     89       1.1696      1.00000
     90       1.4031      1.00000
     91       5.4084      0.00000
     92       5.5676      0.00000
     93       5.6217      0.00000
     94       5.6444      0.00000
     95       5.7494      0.00000
     96       5.7723      0.00000
 spin component 1
 k-point     2 :       0.0000   -0.3333   -0.3333
  band No.  band energies     occupation
     85       0.1314      1.00000
     86       0.2599      1.00000
     87       0.7391      1.00000
     88       0.8740      1.00000
     89       0.9766      1.00000
     90       1.1097      1.00000
     91       5.4961      0.00000
     92       5.6585      0.00000
     93       5.7115      0.00000
     94       5.7683      0.00000
     95       5.8738      0.00000
     96       5.9174      0.00000
```

| Pattern | Separation, forward (eV) | Reversed (eV) | Their mean (eV) | Less that at rest (meV) | Valence edge's shift (meV) | Conduction edge's shift (meV) |
| --- | --- | --- | --- | --- | --- | --- |
| 1 | 4.1597 | 4.1668 | 4.1632 | −178.4 | +64.5 | −113.9 |
| 2 | 4.1869 | 4.0930 | 4.1400 | −201.7 | +142.7 | −59.0 |

The mean shift of the gap is −190.1 meV, with a standard error of 11.6 meV over the 2 patterns.

### Wider groups of levels

Displacements also make the edge's levels repel those a little further out. That narrows the gap in the real crystal too, but a supercell holds only a few of those levels, and one that happens to lie close can push far too hard. In a flat band the outermost level is also just that of the site which the displacements favour most. The mean of a wider group, cut off at the widest spacing between 0.15 and 0.35 eV from the edge, has none of these effects among its own levels, real or not, though it keeps those with deeper ones, and may take in other bands that move differently. Its difference from the edge's own shift is counted as an error. In the main supercell the wide groups have 12 and 3 of the valence and conduction levels, whose means lie 4.5714 eV apart at rest. In the small supercell the wide groups have 4 and 1 of the valence and conduction levels, whose means lie 4.4564 eV apart at rest.

| Supercell | T (K) | Pattern | Separation, forward (eV) | Reversed (eV) | Their mean less that at rest (meV) |
| --- | --- | --- | --- | --- | --- |
| Main | 0 | 1 | 4.4699 | 4.4990 | −86.9 |
| Main | 0 | 2 | 4.4984 | 4.5141 | −65.2 |
| Main | 0 | 3 | 4.4974 | 4.4873 | −79.1 |
| Main | 300 | 1 | 4.4168 | 4.4431 | −141.4 |
| Main | 300 | 2 | 4.4178 | 4.4288 | −148.1 |
| Main | 300 | 3 | 4.4042 | 4.3378 | −200.4 |
| Main | 600 | 1 | 4.3050 | 4.3415 | −248.2 |
| Main | 600 | 2 | 4.3148 | 4.3269 | −250.6 |
| Main | 600 | 3 | 4.3089 | 4.1821 | −325.9 |
| Small | 300 | 1 | 4.3558 | 4.3505 | −103.2 |
| Small | 300 | 2 | 4.4575 | 4.3970 | −29.2 |

### The amplitudes against DFT's forces

The displaced supercells also test the amplitudes. DFT's forces F do the work W = −F·u against the displacements u, which for harmonic motion is twice the energy E above rest. So 2E − W/2 is the quadratic part of DFT's energy, which should equal the potential's harmonic energy, and W/2 − E is the quartic part.

| T (K) | Pattern | Potential's harmonic energy (eV) | E, mean of the pair (eV) | W, mean of the pair (eV) | Quadratic part (eV) | Quartic part (eV) |
| --- | --- | --- | --- | --- | --- | --- |
| 0 | 1 | 0.781 | 0.714 | 1.434 | 0.711 | 0.003 |
| 0 | 2 | 0.781 | 0.748 | 1.514 | 0.738 | 0.009 |
| 0 | 3 | 0.781 | 0.740 | 1.491 | 0.733 | 0.006 |
| 300 | 1 | 2.401 | 2.564 | 5.423 | 2.416 | 0.148 |
| 300 | 2 | 2.401 | 2.737 | 5.767 | 2.591 | 0.146 |
| 300 | 3 | 2.401 | 2.717 | 5.734 | 2.568 | 0.150 |
| 600 | 1 | 4.633 | 5.284 | 11.822 | 4.658 | 0.627 |
| 600 | 2 | 4.633 | 5.608 | 12.412 | 5.010 | 0.598 |
| 600 | 3 | 4.633 | 5.574 | 12.358 | 4.969 | 0.605 |

The mean work over twice the potential's mean harmonic energy is r = 0.947 at 0 K, r = 1.175 at 300 K and r = 1.316 at 600 K. A ratio above 1, from either part, means that DFT's own amplitudes would be smaller. Their squares, and with them the shift, go as 1/√r at 0 K and nearer to 1/r when warm.

### Polar waves longer than the supercell

The Born charges haven't been calculated, so the part of the polar phonons whose waves are longer than the supercell isn't given. It would narrow the gap further.

### Thermal expansion

The gap's change with volume hasn't been calculated, so the shifts are at a fixed lattice.

### Error bars and the sum

The sampling error is the standard error over the patterns. The error from the choice of levels is the difference from the wide groups' mean shifts, of −77.0 meV at 0 K, −163.3 meV at 300 K and −274.9 meV at 600 K. The error from the size is the difference between the two supercells' wide groups at 300 K, |−163.3 − (−66.2)| = 97.1 meV, or that difference's standard error of 41.5 meV if it is more. It includes the smaller supercell's sampling noise and its coarser sum over the electrons' wave vectors, and tests no direction in which the two are equally long. At another temperature it is multiplied by the ratio of the wide groups' shifts, capped at 2. The error from the amplitudes is the shift times |1/√r − 1| at 0 K, and times |1/r − 1| above.

| T (K) | Sampling (meV) | Choice of levels (meV) | Supercell's size, by the wider groups (meV) | Amplitudes (meV) | In quadrature (meV) | DFT's restoring work over the harmonic one |
| --- | --- | --- | --- | --- | --- | --- |
| 0 | 23.7 | 171.6 | 45.8 | 6.9 | 179.3 | 0.95 |
| 300 | 44.3 | 324.2 | 97.1 | 72.6 | 349.0 | 1.17 |
| 600 | 63.6 | 489.0 | 163.5 | 183.6 | 551.0 | 1.32 |

| T (K) | In the supercell (meV) |
| --- | --- |
| 0 | −249 ± 179 |
| 300 | −488 ± 349 |
| 600 | −764 ± 551 |

Between 300 and 600 K the slope is (−764 − (−488))/300 = −0.920 meV/K. The patterns' own slopes in the supercell are −0.794, −1.010 and −0.959 meV/K, with a standard error of 0.065. The errors from the levels, the size and the amplitudes change between those temperatures by 0.549, 0.221 and 0.370 meV/K, and all four in quadrature give ±0.701 meV/K.

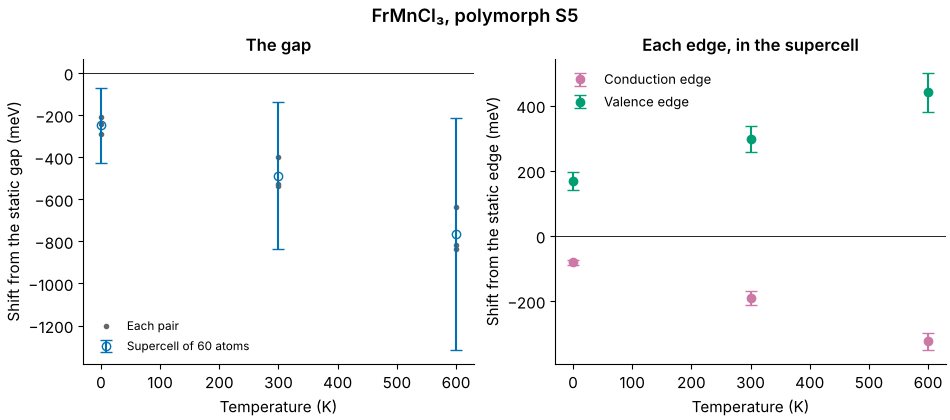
The gap's shift from its value with the atoms at rest, with its error bars (left), and each edge's shift in the main supercell, with its standard error (right).

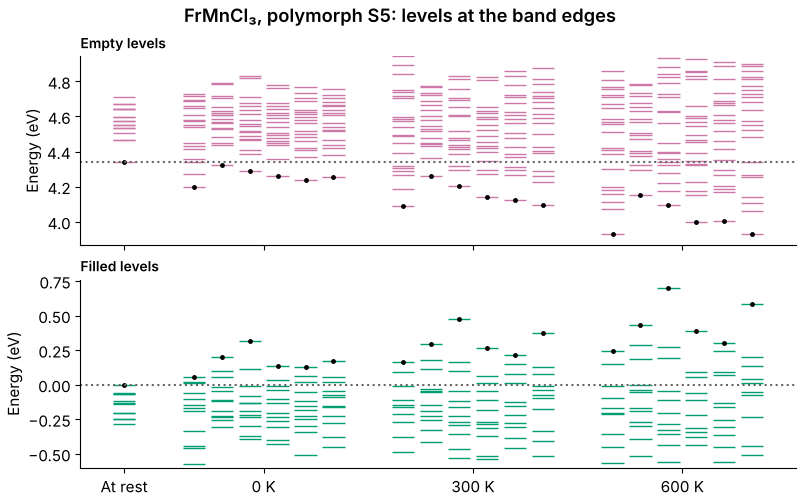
The levels at each band edge's wave vector in the main supercell, at rest and in each displaced arrangement that is used, measured from the highest filled level at rest. Black dots are the means that stand for the edges, and the dotted lines are those at rest.

### Limits

No bar covers the functional's error in the coupling. Self-trapping, spin disorder and spin–orbit coupling are left out. Each edge is followed at one wave vector and in one spin, and another may pass it.

The valence edge lies among many close levels, so its outermost ones pick out whichever sites the displacements favour. Reversal doesn't cancel that, and it grows with the supercell. Its wider group moves by −1, −17 and −29 meV, which that edge's standard errors don't cover, and the error from the choice of levels is one-sided, towards a smaller shift.

The phonons are those of the potential's own structure, whose atoms lie up to 0.20 Å from DFT's.

At 600 K DFT's restoring work is over 1.25 times the harmonic one. The amplitudes' error is then one-sided, towards a smaller shift.

The polar waves longer than the supercell are left out, and would narrow the gap further.

Thermal expansion is left out.

### Wall time and hardware

Phonons by finite displacements in PET-MAD, supercells of 60 and 20 atoms: 50 s of wall time on 16 virtual x86-64 CPUs (Intel(R) Xeon(R) Processor), loading included
VASP, r²SCAN+rVV10+U with spin, self-consistent supercell of 60 atoms: 12 min of wall time in one run, on 60 virtual x86-64 CPUs of shared hosts
VASP, r²SCAN+rVV10+U with spin, self-consistent supercell of 60 atoms: a median of 27 min of wall time each (18 to 53 over 18 runs, to the nearest minute), on 16 virtual x86-64 CPUs of shared hosts
VASP, r²SCAN+rVV10+U with spin, self-consistent supercell of 20 atoms: a median of 3 min of wall time each (2 to 4 over 5 runs, to the nearest minute), on 16 virtual x86-64 CPUs of shared hosts
VASP, r²SCAN+rVV10+U with spin, the cell of 20 atoms on a 4×3×3 mesh: 11 min of wall time on 60 virtual x86-64 CPUs

## Absorption with the atoms in motion, of FrMnCl3 in polymorph S5

Structure: S5 (P1), 20 atoms
Spins: collinear, with opposed sublattices (Mn↑, Mn↑, Mn↓, Mn↓), held fully ordered at every temperature; U − J: Mn 1.6 eV, from the calculation of the Hubbard U

Displacing a supercell's atoms lets light drive transitions that the static crystal forbids, by momentum or by symmetry, and it shifts and smears the allowed ones. So the independent-particle spectrum of the main supercell of 60 atoms, from the calculation of the gap against temperature, is compared at rest and as displaced for 300 K. Each is VASP's, in r²SCAN+rVV10+U at the held density, on a 2×2×2 mesh of 4 distinct wave vectors, with Gaussians of 0.1 eV. It is used up to 6.17 eV, within which the empty bands cover every transition. The density comes from one wave vector and the mesh need not have the crystal's symmetry, so directions that should be alike can differ a little.

### At rest

The least gap on the mesh is 4.3586 eV. VASP printed these diagonal components:

```
  frequency dependent IMAGINARY DIELECTRIC FUNCTION (independent particle, no local field effects) density-density
     E(ev)      X         Y         Z
    3.500000    0.000000    0.000000    0.000000
    3.600000    0.000000    0.000000    0.000000
    3.700000    0.000000    0.000000    0.000000
    3.800000    0.000000    0.000000    0.000000
    3.900000    0.000000    0.000000    0.000000
    4.000000    0.000000    0.000000    0.000000
    4.100000    0.000047    0.000002    0.000002
    4.200000    0.004716    0.000427    0.000389
    4.300000    0.090680    0.021767    0.019698
    4.400000    0.442952    0.215473    0.201285
    4.500000    0.819002    0.506311    0.497901
    4.600000    0.766556    0.618886    0.607669
    4.700000    0.443441    0.720160    0.723647
    4.800000    0.210350    0.557070    0.576105
    4.900000    0.057210    0.275344    0.291733
    5.000000    0.016248    0.058328    0.061202
    5.100000    0.012750    0.013833    0.017930
    5.200000    0.036418    0.025135    0.040744
    5.300000    0.084726    0.083124    0.093582
    5.400000    0.120394    0.287115    0.263382
    5.500000    0.145546    0.464191    0.463387
    5.600000    0.144034    0.262058    0.266685
    5.700000    0.284324    0.320770    0.344631
    5.800000    0.682353    1.196697    1.231510
    5.900000    1.079904    2.229849    2.290719
    6.000000    1.107074    2.009965    2.031257
    6.100000    1.189609    1.304303    1.308311
```

### At 300 K, pattern 1, forward

The least gap on the mesh is 3.9258 eV. VASP printed these diagonal components:

```
  frequency dependent IMAGINARY DIELECTRIC FUNCTION (independent particle, no local field effects) density-density
     E(ev)      X         Y         Z
    3.500000    0.000000    0.000000    0.000000
    3.600000    0.000000    0.000000    0.000000
    3.700000    0.000055    0.000011    0.000007
    3.800000    0.002924    0.000867    0.000471
    3.900000    0.026669    0.013334    0.005785
    4.000000    0.065967    0.049568    0.022136
    4.100000    0.082270    0.093773    0.068814
    4.200000    0.129112    0.147092    0.155839
    4.300000    0.252703    0.233902    0.253665
    4.400000    0.380629    0.297162    0.298078
    4.500000    0.409400    0.376077    0.386769
    4.600000    0.347585    0.426609    0.442181
    4.700000    0.308182    0.430165    0.426361
    4.800000    0.245275    0.360159    0.371236
    4.900000    0.258737    0.291086    0.278546
    5.000000    0.229171    0.233878    0.180237
    5.100000    0.189200    0.199576    0.173925
    5.200000    0.154652    0.191329    0.197623
    5.300000    0.155894    0.221310    0.248129
    5.400000    0.203225    0.313586    0.324337
    5.500000    0.323976    0.462137    0.472866
    5.600000    0.461035    0.678992    0.693106
    5.700000    0.650806    0.990090    1.052832
    5.800000    0.933028    1.415188    1.527515
    5.900000    1.210503    1.593204    1.662042
    6.000000    1.436467    1.515804    1.563351
    6.100000    1.679382    1.741928    1.609347
```

### At 300 K, pattern 1, reversed

The least gap on the mesh is 3.9002 eV. VASP printed these diagonal components:

```
  frequency dependent IMAGINARY DIELECTRIC FUNCTION (independent particle, no local field effects) density-density
     E(ev)      X         Y         Z
    3.500000    0.000000    0.000000    0.000000
    3.600000    0.000002    0.000000    0.000000
    3.700000    0.000254    0.000036    0.000013
    3.800000    0.005530    0.000919    0.000353
    3.900000    0.024278    0.004821    0.002697
    4.000000    0.059577    0.013616    0.014493
    4.100000    0.086925    0.035621    0.052364
    4.200000    0.186855    0.094999    0.130267
    4.300000    0.315489    0.172076    0.166249
    4.400000    0.429728    0.280890    0.262910
    4.500000    0.486850    0.404147    0.408637
    4.600000    0.433759    0.480211    0.491141
    4.700000    0.342258    0.515110    0.519348
    4.800000    0.236644    0.419075    0.396372
    4.900000    0.179968    0.320285    0.324690
    5.000000    0.126666    0.237074    0.257807
    5.100000    0.096677    0.154535    0.170331
    5.200000    0.081449    0.139726    0.139792
    5.300000    0.097436    0.180200    0.171205
    5.400000    0.140986    0.256046    0.238581
    5.500000    0.229179    0.397728    0.390368
    5.600000    0.368458    0.655157    0.626815
    5.700000    0.578743    1.081178    1.067254
    5.800000    0.875476    1.551304    1.563253
    5.900000    1.103460    1.685822    1.730585
    6.000000    1.299885    1.617021    1.536134
    6.100000    1.612589    1.694072    1.438303
```

### At 300 K, pattern 2, forward

The least gap on the mesh is 3.6787 eV. VASP printed these diagonal components:

```
  frequency dependent IMAGINARY DIELECTRIC FUNCTION (independent particle, no local field effects) density-density
     E(ev)      X         Y         Z
    3.500000    0.000238    0.000026    0.000073
    3.600000    0.003425    0.000398    0.001105
    3.700000    0.010593    0.001463    0.003659
    3.800000    0.027738    0.006754    0.012892
    3.900000    0.035726    0.019282    0.026447
    4.000000    0.052983    0.062445    0.070252
    4.100000    0.084112    0.121857    0.159243
    4.200000    0.110864    0.122623    0.189546
    4.300000    0.212371    0.180530    0.241955
    4.400000    0.303376    0.260048    0.304004
    4.500000    0.440035    0.310534    0.341921
    4.600000    0.460732    0.374317    0.379928
    4.700000    0.374178    0.440353    0.395654
    4.800000    0.302226    0.410218    0.358222
    4.900000    0.252075    0.330251    0.310023
    5.000000    0.200165    0.301358    0.263431
    5.100000    0.124440    0.247166    0.229622
    5.200000    0.088172    0.194875    0.185080
    5.300000    0.107307    0.176470    0.166382
    5.400000    0.172962    0.225714    0.225192
    5.500000    0.305627    0.386711    0.394593
    5.600000    0.476864    0.732504    0.719563
    5.700000    0.662776    1.247379    1.183876
    5.800000    0.864650    1.519913    1.513940
    5.900000    1.033254    1.549486    1.499854
    6.000000    1.294030    1.601509    1.436362
    6.100000    1.622106    1.734646    1.468575
```

### At 300 K, pattern 2, reversed

The least gap on the mesh is 3.7680 eV. VASP printed these diagonal components:

```
  frequency dependent IMAGINARY DIELECTRIC FUNCTION (independent particle, no local field effects) density-density
     E(ev)      X         Y         Z
    3.500000    0.000008    0.000000    0.000001
    3.600000    0.000641    0.000017    0.000047
    3.700000    0.007357    0.000235    0.000575
    3.800000    0.015267    0.001071    0.001612
    3.900000    0.021984    0.006487    0.007824
    4.000000    0.061385    0.032905    0.045197
    4.100000    0.128853    0.077500    0.097800
    4.200000    0.226192    0.100439    0.115722
    4.300000    0.357364    0.147747    0.161731
    4.400000    0.382391    0.269302    0.258681
    4.500000    0.376290    0.389763    0.373260
    4.600000    0.397306    0.411907    0.438821
    4.700000    0.336508    0.410505    0.432495
    4.800000    0.269698    0.442423    0.407245
    4.900000    0.194406    0.357850    0.334596
    5.000000    0.163952    0.260858    0.240500
    5.100000    0.146204    0.203544    0.201903
    5.200000    0.105205    0.192271    0.197472
    5.300000    0.095631    0.198254    0.192325
    5.400000    0.142142    0.262327    0.227110
    5.500000    0.247806    0.436435    0.384466
    5.600000    0.416698    0.784423    0.755887
    5.700000    0.646122    1.149314    1.216086
    5.800000    0.872341    1.329307    1.525408
    5.900000    1.078568    1.420987    1.694495
    6.000000    1.336089    1.508027    1.693815
    6.100000    1.613840    1.655622    1.632268
```

### The onset and the weight

VASP's data file has the same curves more finely. Averaged over the three directions, over steps of 0.02 eV, and over each pair of arrangements, they are:

```
E (eV), at rest, pattern 1, pattern 2
3.52 0.0000 0.0000 0.0001
3.54 0.0000 0.0000 0.0002
3.56 0.0000 0.0000 0.0004
3.58 0.0000 0.0000 0.0006
3.60 0.0000 0.0000 0.0009
3.62 0.0000 0.0000 0.0014
3.64 0.0000 0.0000 0.0019
3.66 0.0000 0.0000 0.0025
3.68 0.0000 0.0000 0.0032
3.70 0.0000 0.0001 0.0040
3.72 0.0000 0.0001 0.0050
3.74 0.0000 0.0003 0.0062
3.76 0.0000 0.0006 0.0076
3.78 0.0000 0.0011 0.0092
3.80 0.0000 0.0019 0.0109
3.82 0.0000 0.0030 0.0126
3.84 0.0000 0.0046 0.0142
3.86 0.0000 0.0068 0.0158
3.88 0.0000 0.0096 0.0175
3.90 0.0000 0.0130 0.0197
3.92 0.0000 0.0170 0.0228
3.94 0.0000 0.0216 0.0276
3.96 0.0000 0.0267 0.0343
3.98 0.0000 0.0321 0.0433
4.00 0.0000 0.0376 0.0543
4.02 0.0000 0.0431 0.0667
4.04 0.0000 0.0487 0.0796
4.06 0.0000 0.0547 0.0919
4.08 0.0000 0.0617 0.1027
4.10 0.0000 0.0701 0.1114
4.12 0.0000 0.0804 0.1184
4.14 0.0001 0.0928 0.1242
4.16 0.0004 0.1073 0.1297
4.18 0.0009 0.1234 0.1362
4.20 0.0019 0.1407 0.1444
4.22 0.0040 0.1587 0.1549
4.24 0.0079 0.1771 0.1678
4.26 0.0149 0.1955 0.1829
4.28 0.0264 0.2140 0.1995
4.30 0.0446 0.2324 0.2169
4.32 0.0714 0.2506 0.2343
4.34 0.1088 0.2688 0.2509
4.36 0.1577 0.2871 0.2667
4.38 0.2178 0.3058 0.2817
4.40 0.2869 0.3249 0.2963
4.42 0.3610 0.3445 0.3112
4.44 0.4351 0.3640 0.3265
4.46 0.5035 0.3824 0.3421
4.48 0.5618 0.3987 0.3575
4.50 0.6068 0.4118 0.3719
4.52 0.6380 0.4213 0.3843
4.54 0.6564 0.4277 0.3944
4.56 0.6648 0.4318 0.4020
4.58 0.6664 0.4346 0.4073
4.60 0.6643 0.4369 0.4104
4.62 0.6607 0.4386 0.4114
4.64 0.6564 0.4391 0.4105
4.66 0.6509 0.4373 0.4077
4.68 0.6424 0.4323 0.4035
4.70 0.6286 0.4233 0.3983
4.72 0.6073 0.4104 0.3926
4.74 0.5775 0.3941 0.3868
4.76 0.5396 0.3756 0.3806
4.78 0.4956 0.3565 0.3736
4.80 0.4478 0.3383 0.3649
4.82 0.3985 0.3220 0.3541
4.84 0.3493 0.3081 0.3413
4.86 0.3010 0.2964 0.3269
4.88 0.2538 0.2859 0.3117
4.90 0.2082 0.2755 0.2966
4.92 0.1653 0.2641 0.2825
4.94 0.1264 0.2515 0.2697
4.96 0.0930 0.2379 0.2583
4.98 0.0660 0.2241 0.2480
5.00 0.0456 0.2109 0.2384
5.02 0.0315 0.1989 0.2290
5.04 0.0224 0.1884 0.2195
5.06 0.0174 0.1792 0.2101
5.08 0.0151 0.1711 0.2009
5.10 0.0149 0.1641 0.1922
5.12 0.0162 0.1582 0.1842
5.14 0.0189 0.1536 0.1771
5.16 0.0227 0.1507 0.1708
5.18 0.0278 0.1498 0.1652
5.20 0.0342 0.1509 0.1606
5.22 0.0419 0.1539 0.1568
5.24 0.0508 0.1584 0.1542
5.26 0.0612 0.1642 0.1531
5.28 0.0732 0.1711 0.1536
5.30 0.0873 0.1791 0.1562
5.32 0.1044 0.1884 0.1611
5.34 0.1258 0.1994 0.1686
5.36 0.1527 0.2125 0.1790
5.38 0.1856 0.2280 0.1925
5.40 0.2238 0.2463 0.2095
5.42 0.2646 0.2675 0.2303
5.44 0.3035 0.2915 0.2554
5.46 0.3349 0.3183 0.2850
5.48 0.3537 0.3476 0.3197
5.50 0.3567 0.3795 0.3596
5.52 0.3439 0.4139 0.4053
5.54 0.3184 0.4508 0.4570
5.56 0.2858 0.4906 0.5149
5.58 0.2525 0.5337 0.5787
5.60 0.2249 0.5809 0.6479
5.62 0.2080 0.6331 0.7212
5.64 0.2058 0.6911 0.7969
5.66 0.2214 0.7555 0.8728
5.68 0.2579 0.8266 0.9470
5.70 0.3183 0.9038 1.0172
5.72 0.4058 0.9858 1.0820
5.74 0.5228 1.0705 1.1402
5.76 0.6697 1.1551 1.1910
5.78 0.8435 1.2362 1.2343
5.80 1.0375 1.3103 1.2705
5.82 1.2405 1.3741 1.3003
5.84 1.4388 1.4251 1.3248
5.86 1.6173 1.4622 1.3452
5.88 1.7623 1.4856 1.3630
5.90 1.8637 1.4971 1.3795
5.92 1.9162 1.4996 1.3959
5.94 1.9201 1.4971 1.4133
5.96 1.8811 1.4933 1.4327
5.98 1.8089 1.4917 1.4543
6.00 1.7156 1.4952 1.4785
6.02 1.6131 1.5060 1.5050
6.04 1.5117 1.5252 1.5335
6.06 1.4180 1.5528 1.5629
6.08 1.3360 1.5882 1.5923
6.10 1.2685 1.6295 1.6211
6.12 1.2186 1.6742 1.6493
6.14 1.1915 1.7196 1.6774
```

Each is summed from zero, a row standing for 0.01 eV on either side, and the table gives the photon energy by which the area reaches each value. Areas are used since the mesh leaves spikes in the curve itself.

| Area under ε₂ from zero (eV) | Reached at rest by (eV) | At 300 K, pattern 1 (eV) | At 300 K, pattern 2 (eV) | Shift (meV) |
| --- | --- | --- | --- | --- |
| 0.01 | 4.376 | 4.121 | 4.058 | −287 ± 32 |
| 0.03 | 4.439 | 4.267 | 4.220 | −196 ± 24 |
| 0.1 | 4.559 | 4.495 | 4.489 | −67 ± 3 |
| 0.3 | 5.273 | 5.099 | 5.080 | −183 ± 10 |
| 1 | 6.143 | 6.061 | 6.062 | −81 ± 1 |

The area in each window, in eV, shows how the motion changes the absorption there.

| Window (eV) | At rest | At 300 K |
| --- | --- | --- |
| 3.5 to 4.0 | 0.0000 | 0.0045 ± 0.0013 |
| 4.0 to 4.5 | 0.0622 | 0.0986 ± 0.0004 |
| 4.5 to 5.0 | 0.2297 | 0.1790 ± 0.0005 |
| 5.0 to 5.5 | 0.0557 | 0.1007 ± 0.0010 |
| 5.5 to 6.0 | 0.4520 | 0.5241 ± 0.0001 |

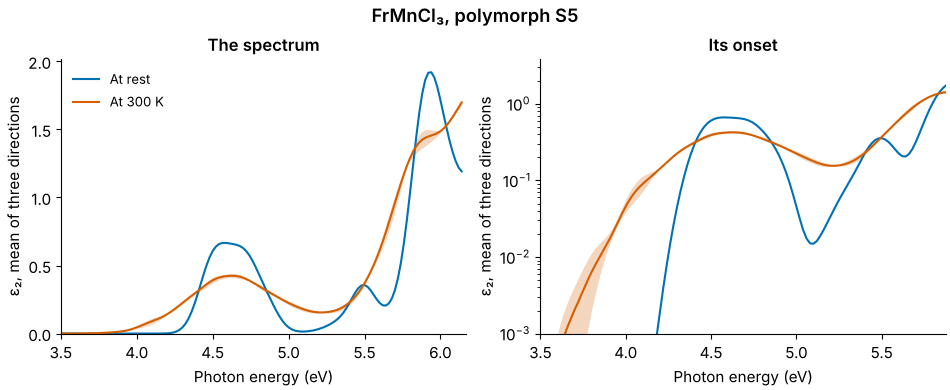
The imaginary part of the permittivity in a supercell of 60 atoms, at rest and displaced as at 300 K, on a linear and a logarithmic scale. The shading spans the two pairs of arrangements. Both curves have the same Gaussian smearing of 0.1 eV.

### Limits

The mesh's least gap at rest is 4.36 eV, against 4.34 eV at the wave vectors where the gap's shift is followed. A mesh this coarse can leave false peaks in either curve, and no finer one was tried.

The smallest areas can follow the smearing's tail and each arrangement's outermost levels, whose least gaps on the mesh are 3.93, 3.90, 3.68 and 3.77 eV. Those depend on the supercell's size, so these shifts aren't the gap's.

Electrons and holes don't interact, the gap is that of r²SCAN+rVV10+U, and spin–orbit coupling, thermal expansion and polar waves longer than the supercell are left out.

The bars are half the difference between two pairs of arrangements, and at least one in the last digit. They cover sampling alone, and two pairs can agree by chance.

The displacements are those of PET-MAD's harmonic phonons, and DFT's restoring work on them is 1.17 times the harmonic one.

### Wall time and hardware

VASP, r²SCAN+rVV10+U with spin, self-consistent density and optical spectrum of a supercell of 60 atoms: 38 min of wall time in one run, on 60 virtual x86-64 CPUs of shared hosts, with one rank on each or on every other one
VASP, r²SCAN+rVV10+U with spin, self-consistent density and optical spectrum of a supercell of 60 atoms: a median of 36 min of wall time each (34 to 41 over 4 runs, to the nearest minute), on 16 virtual x86-64 CPUs of shared hosts

## Molecular dynamics of FrMnCl3, polymorph S5

Classical molecular dynamics in the open learned potential PET-MAD (pet-mad-s v1.6.0), which learned r²SCAN, by velocity Verlet with stochastic rescaling of the velocities and of the cell, which sample the constant-temperature, constant-pressure ensemble. It asks whether the structure survives heat, where it melts, and how its atoms move. The nuclei are classical, which overstates the heat capacity and the expansion of light or stiffly bound atoms near room temperature, and understates their motion. The potential has no explicit electrons or spins. The runs last tens of picoseconds in small boxes, so surviving them shows that nothing happens quickly, and says nothing of slow decomposition. PET-MAD has no spin–orbit coupling, and no bar covers that. It learned calculations without spin, so these values are for the compound with no magnetic moments. The atomic mass is taken as 223 for Fr, and the heat and damage of radioactive decay are left out.

### The box

Relaxed again in the learned potential PET-MAD, the cell has 10 atoms, with a = 5.621, b = 7.256 and c = 7.254 Å, α = 60.3°, β = 90.1° and γ = 90.1°. Its volume is 25.687 Å³ per atom, 10.3% less than in r²SCAN+rVV10. This is the smallest cell with its shortest edges, and all directions below refer to it.

| Atom | Element | x | y | z |
| --- | --- | --- | --- | --- |
| 1 | Cl | 0.5485 | 0.7160 | 0.7179 |
| 2 | Cl | 0.5474 | 0.2655 | 0.7159 |
| 3 | Cl | 0.5470 | 0.7153 | 0.2660 |
| 4 | Cl | 0.0478 | 0.8671 | 0.4180 |
| 5 | Cl | 0.0467 | 0.4153 | 0.4155 |
| 6 | Cl | 0.0479 | 0.4168 | 0.8674 |
| 7 | Mn | 0.2969 | 0.5664 | 0.5665 |
| 8 | Mn | 0.7976 | 0.5664 | 0.5664 |
| 9 | Fr | 0.0464 | 0.9016 | 0.8993 |
| 10 | Fr | 0.5453 | 0.2332 | 0.2308 |

It was repeated 3×2×2 times, which gives 120 atoms and a box 12.6 Å wide at its narrowest. The time step was 3 fs, set by the lightest atom.

### Heating until it flows

Three independent runs began at 100 K and were heated at 20 K/ps at zero pressure, with the cell free to change size and shape. The first run's table has every element. Each row is a mean over 2 ps. An element's order is the projection of its 20 strongest Bragg amplitudes on those of the crystal at rest, Re Σ F(hkl) F₀(hkl)* / Σ |F₀(hkl)|². Vibration lowers it gently, and melting takes it to 0. Its move is the mean squared shift, in Å², of its atoms' mean positions since two rows before. The order counts as lost from where its mean over the atoms stays under 0.25, which sliding layers or turning groups can bring about too. The box flows from where every element's move stays over 1.5 Å².

| T (K) | Enthalpy (meV/atom) | V (Å³/atom) | Cl order | Mn order | Fr order | Mean order | Cl move | Mn move | Fr move |
| --- | --- | --- | --- | --- | --- | --- | --- | --- | --- |
| 120 | 0.0 | 25.819 | 0.97 | 0.99 | 0.99 | 0.98 | 0.00 | 0.00 | 0.00 |
| 160 | 9.8 | 25.866 | 0.96 | 0.99 | 0.98 | 0.97 | 0.00 | 0.00 | 0.00 |
| 199 | 21.2 | 26.273 | 0.95 | 0.99 | 0.97 | 0.96 | 0.00 | 0.00 | 0.00 |
| 239 | 30.3 | 26.340 | 0.94 | 0.99 | 0.97 | 0.96 | 0.00 | 0.00 | 0.00 |
| 279 | 41.1 | 26.700 | 0.93 | 0.98 | 0.96 | 0.95 | 0.00 | 0.00 | 0.00 |
| 319 | 56.7 | 26.772 | 0.92 | 0.98 | 0.95 | 0.94 | 0.00 | 0.00 | 0.00 |
| 358 | 66.7 | 26.676 | 0.91 | 0.98 | 0.93 | 0.93 | 0.00 | 0.00 | 0.00 |
| 398 | 75.6 | 26.680 | 0.90 | 0.97 | 0.93 | 0.92 | 0.00 | 0.00 | 0.00 |
| 438 | 83.8 | 26.937 | 0.90 | 0.97 | 0.93 | 0.92 | 0.00 | 0.00 | 0.00 |
| 478 | 91.1 | 26.685 | 0.89 | 0.97 | 0.92 | 0.92 | 0.00 | 0.00 | 0.01 |
| 518 | 104.8 | 26.873 | 0.87 | 0.96 | 0.91 | 0.90 | 0.00 | 0.00 | 0.01 |
| 557 | 106.9 | 26.681 | 0.89 | 0.97 | 0.92 | 0.91 | 0.00 | 0.00 | 0.01 |
| 597 | 126.0 | 27.346 | 0.86 | 0.96 | 0.90 | 0.89 | 0.00 | 0.00 | 0.01 |
| 637 | 142.8 | 27.345 | 0.84 | 0.95 | 0.90 | 0.88 | 0.01 | 0.00 | 0.01 |
| 677 | 140.0 | 27.548 | 0.84 | 0.95 | 0.89 | 0.87 | 0.00 | 0.00 | 0.01 |
| 716 | 156.8 | 27.727 | 0.83 | 0.95 | 0.87 | 0.86 | 0.00 | 0.00 | 0.01 |
| 756 | 173.0 | 27.717 | 0.81 | 0.94 | 0.88 | 0.85 | 0.01 | 0.00 | 0.01 |
| 796 | 167.2 | 27.935 | 0.80 | 0.94 | 0.88 | 0.84 | 0.00 | 0.00 | 0.01 |
| 836 | 187.0 | 28.260 | 0.79 | 0.94 | 0.88 | 0.84 | 0.01 | 0.00 | 0.01 |
| 876 | 196.0 | 28.119 | 0.78 | 0.93 | 0.88 | 0.83 | 0.01 | 0.00 | 0.01 |
| 915 | 208.7 | 27.874 | 0.78 | 0.93 | 0.88 | 0.83 | 0.01 | 0.00 | 0.01 |
| 955 | 233.3 | 28.406 | 0.76 | 0.92 | 0.87 | 0.81 | 0.01 | 0.00 | 0.02 |
| 995 | 231.4 | 28.110 | 0.76 | 0.92 | 0.86 | 0.81 | 0.01 | 0.00 | 0.01 |
| 1035 | 243.4 | 27.915 | 0.76 | 0.93 | 0.85 | 0.81 | 0.01 | 0.00 | 0.02 |
| 1074 | 262.5 | 28.500 | 0.76 | 0.93 | 0.84 | 0.81 | 0.01 | 0.01 | 0.01 |
| 1114 | 267.8 | 28.823 | 0.74 | 0.92 | 0.83 | 0.79 | 0.01 | 0.00 | 0.02 |
| 1154 | 296.4 | 29.343 | 0.70 | 0.87 | 0.81 | 0.76 | 0.02 | 0.27 | 0.02 |
| 1194 | 296.8 | 30.121 | 0.65 | 0.81 | 0.79 | 0.71 | 0.04 | 0.49 | 0.04 |
| 1234 | 305.7 | 30.730 | 0.63 | 0.75 | 0.77 | 0.68 | 0.04 | 0.71 | 0.03 |
| 1273 | 329.1 | 31.652 | 0.55 | 0.68 | 0.73 | 0.61 | 0.09 | 1.12 | 0.09 |
| 1313 | 364.4 | 31.417 | 0.52 | 0.65 | 0.72 | 0.59 | 0.08 | 1.18 | 0.07 |
| 1353 | 343.4 | 32.193 | 0.55 | 0.65 | 0.73 | 0.60 | 0.09 | 0.99 | 0.07 |
| 1393 | 358.6 | 33.285 | 0.50 | 0.63 | 0.69 | 0.57 | 0.07 | 0.93 | 0.08 |
| 1433 | 374.0 | 34.412 | 0.41 | 0.56 | 0.64 | 0.49 | 0.15 | 0.98 | 0.19 |
| 1472 | 375.6 | 35.910 | 0.35 | 0.49 | 0.59 | 0.42 | 1.33 | 2.19 | 0.23 |
| 1512 | 394.6 | 36.636 | 0.30 | 0.45 | 0.51 | 0.37 | 3.98 | 1.63 | 0.40 |
| 1552 | 432.9 | 38.282 | 0.23 | 0.45 | 0.48 | 0.32 | 3.18 | 1.39 | 0.52 |
| 1592 | 416.0 | 39.938 | 0.17 | 0.43 | 0.42 | 0.27 | 5.05 | 1.33 | 1.12 |
| 1631 | 451.5 | 41.643 | 0.11 | 0.30 | 0.35 | 0.20 | 6.60 | 2.07 | 1.91 |
| 1671 | 473.7 | 42.571 | 0.02 | 0.18 | 0.12 | 0.07 | 10.78 | 5.48 | 5.82 |
| 1711 | 484.5 | 44.587 | -0.02 | 0.11 | 0.01 | 0.02 | 12.57 | 5.37 | 12.73 |
| 1751 | 515.7 | 45.319 | 0.00 | 0.09 | 0.02 | 0.02 | 14.24 | 6.84 | 30.39 |
| 1791 | 536.1 | 47.313 | 0.00 | 0.04 | -0.03 | 0.00 | 20.95 | 13.25 | 29.34 |
| 1830 | 552.3 | 46.654 | 0.00 | 0.00 | -0.01 | 0.00 | 17.58 | 11.16 | 19.91 |

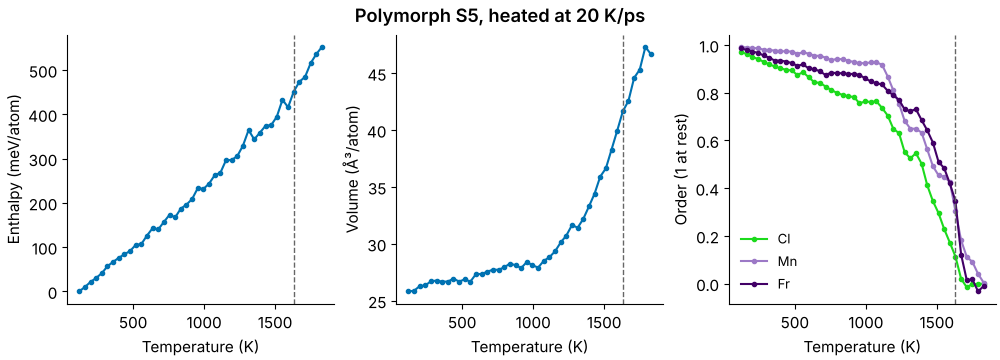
The enthalpy (from the first point), volume and each element's order as polymorph S5 is heated at 20 K/ps in the learned potential PET-MAD. The dashed line, at 1631 K, is where the order's mean over the atoms falls under 0.25 for good.

Heated at 20 K/ps, the crystal lost its order at about 1631 K and flowed from there. A perfect crystal with no surface superheats at this rate, so it would melt below where it flowed.

Another run, with the order's mean over the atoms, and the least move among the elements:

| T (K) | Enthalpy (meV/atom) | V (Å³/atom) | Mean order | Move |
| --- | --- | --- | --- | --- |
| 120 | 0.0 | 26.117 | 0.97 | 0.00 |
| 160 | 8.9 | 26.188 | 0.96 | 0.00 |
| 199 | 19.1 | 26.391 | 0.96 | 0.00 |
| 239 | 30.8 | 26.292 | 0.95 | 0.00 |
| 279 | 38.5 | 26.620 | 0.94 | 0.00 |
| 319 | 47.9 | 26.329 | 0.94 | 0.00 |
| 358 | 59.2 | 26.617 | 0.93 | 0.00 |
| 398 | 71.6 | 26.853 | 0.93 | 0.00 |
| 438 | 85.3 | 27.100 | 0.91 | 0.00 |
| 478 | 94.8 | 27.409 | 0.90 | 0.00 |
| 518 | 107.2 | 27.120 | 0.90 | 0.00 |
| 557 | 110.8 | 26.758 | 0.90 | 0.00 |
| 597 | 127.8 | 27.286 | 0.88 | 0.00 |
| 637 | 137.9 | 27.599 | 0.87 | 0.00 |
| 677 | 142.3 | 27.666 | 0.86 | 0.00 |
| 716 | 163.8 | 27.530 | 0.85 | 0.00 |
| 756 | 166.6 | 27.785 | 0.85 | 0.00 |
| 796 | 178.6 | 28.010 | 0.85 | 0.00 |
| 836 | 185.5 | 28.013 | 0.85 | 0.00 |
| 876 | 202.1 | 28.032 | 0.84 | 0.00 |
| 915 | 222.6 | 28.905 | 0.82 | 0.01 |
| 955 | 229.4 | 29.211 | 0.80 | 0.02 |
| 995 | 240.5 | 28.897 | 0.80 | 0.01 |
| 1035 | 249.9 | 28.659 | 0.80 | 0.01 |
| 1074 | 274.8 | 29.070 | 0.78 | 0.02 |
| 1114 | 279.6 | 30.081 | 0.72 | 0.03 |
| 1154 | 278.1 | 30.051 | 0.71 | 0.03 |
| 1194 | 288.3 | 30.332 | 0.70 | 0.04 |
| 1234 | 298.4 | 29.530 | 0.72 | 0.04 |
| 1273 | 327.2 | 30.285 | 0.67 | 0.04 |
| 1313 | 313.9 | 30.844 | 0.66 | 0.05 |
| 1353 | 338.3 | 31.199 | 0.62 | 0.06 |
| 1393 | 374.5 | 32.002 | 0.60 | 0.07 |
| 1433 | 367.0 | 32.313 | 0.57 | 0.06 |
| 1472 | 386.1 | 34.438 | 0.49 | 0.10 |
| 1512 | 416.0 | 36.090 | 0.43 | 0.15 |
| 1552 | 433.3 | 37.020 | 0.37 | 0.64 |
| 1592 | 461.5 | 37.311 | 0.25 | 1.55 |
| 1631 | 481.5 | 39.135 | 0.04 | 3.11 |
| 1671 | 482.0 | 40.302 | 0.04 | 3.08 |
| 1711 | 510.2 | 41.256 | 0.00 | 7.57 |
| 1751 | 503.0 | 42.808 | 0.00 | 7.21 |
| 1791 | 526.9 | 44.442 | 0.00 | 8.35 |

Another run, with the order's mean over the atoms, and the least move among the elements:

| T (K) | Enthalpy (meV/atom) | V (Å³/atom) | Mean order | Move |
| --- | --- | --- | --- | --- |
| 120 | 0.0 | 25.919 | 0.98 | 0.00 |
| 160 | 9.9 | 26.025 | 0.97 | 0.00 |
| 199 | 16.2 | 26.171 | 0.97 | 0.00 |
| 239 | 29.0 | 26.128 | 0.96 | 0.00 |
| 279 | 37.9 | 26.498 | 0.95 | 0.00 |
| 319 | 54.9 | 26.803 | 0.94 | 0.00 |
| 358 | 62.8 | 26.874 | 0.93 | 0.00 |
| 398 | 74.2 | 26.809 | 0.92 | 0.00 |
| 438 | 90.5 | 26.702 | 0.91 | 0.00 |
| 478 | 98.0 | 26.824 | 0.90 | 0.00 |
| 518 | 104.9 | 27.108 | 0.90 | 0.00 |
| 557 | 119.1 | 26.899 | 0.90 | 0.00 |
| 597 | 123.7 | 27.098 | 0.90 | 0.00 |
| 637 | 137.2 | 27.318 | 0.89 | 0.00 |
| 677 | 144.9 | 27.410 | 0.87 | 0.00 |
| 716 | 168.0 | 27.939 | 0.84 | 0.00 |
| 756 | 180.7 | 27.959 | 0.85 | 0.00 |
| 796 | 180.5 | 27.811 | 0.85 | 0.00 |
| 836 | 183.0 | 27.801 | 0.85 | 0.00 |
| 876 | 194.6 | 27.435 | 0.85 | 0.00 |
| 915 | 215.3 | 28.295 | 0.83 | 0.00 |
| 955 | 221.9 | 28.118 | 0.82 | 0.00 |
| 995 | 231.6 | 28.710 | 0.80 | 0.00 |
| 1035 | 253.4 | 28.366 | 0.79 | 0.01 |
| 1074 | 254.9 | 28.985 | 0.78 | 0.01 |
| 1114 | 272.0 | 30.065 | 0.76 | 0.01 |
| 1154 | 289.2 | 29.469 | 0.75 | 0.01 |
| 1194 | 296.8 | 28.958 | 0.76 | 0.01 |
| 1234 | 341.0 | 29.630 | 0.73 | 0.02 |
| 1273 | 326.2 | 30.506 | 0.71 | 0.03 |
| 1313 | 346.9 | 31.441 | 0.64 | 0.03 |
| 1353 | 339.0 | 31.937 | 0.63 | 0.08 |
| 1393 | 389.8 | 33.230 | 0.57 | 0.09 |
| 1433 | 383.6 | 32.696 | 0.53 | 0.14 |
| 1472 | 363.9 | 32.221 | 0.59 | 0.10 |
| 1512 | 386.8 | 33.417 | 0.50 | 0.13 |
| 1552 | 400.8 | 34.564 | 0.47 | 0.13 |
| 1592 | 386.2 | 35.866 | 0.41 | 0.15 |
| 1631 | 402.3 | 35.995 | 0.40 | 0.24 |
| 1671 | 432.9 | 38.119 | 0.25 | 0.80 |
| 1711 | 498.0 | 40.558 | 0.09 | 3.57 |
| 1751 | 508.1 | 42.598 | 0.01 | 7.24 |
| 1791 | 519.1 | 42.092 | 0.01 | 5.67 |
| 1830 | 568.9 | 43.579 | 0.00 | 11.77 |
| 1870 | 609.8 | 45.967 | -0.01 | 7.22 |

Read in the same way, the runs give:

| Run | Order lost (K) | Flows (K) |
| --- | --- | --- |
| 1 | 1631 | 1631 |
| 2 | 1631 | 1592 |
| 3 | 1671 | 1711 |

Over 3 independent heating runs the order was lost at 1645 ± 20 K. That error is the runs' scatter, and leaves out the potential's own. It is the standard error of the mean, or half the step between rows if that is larger.

### The crystal beside its own melt

A second copy of the box was melted, and cooled to 1150 K. That melt and the crystal were each followed there for 4 ps at zero pressure. The enthalpy is from the crystal at rest. Errors are from five blocks, and are doubled, since blocks so short are correlated.

|  | Enthalpy (meV/atom) | V (Å³/atom) |
| --- | --- | --- |
| Crystal | 321.5 ± 17.9 | 29.182 ± 0.179 |
| Melt | 407.6 ± 14.7 | 39.938 ± 0.236 |

So the heat of melting at that temperature is 407.6 − 321.5 = 86 ± 23 meV per atom, and the volume changes by 39.938/29.182 − 1 = 37%. A melt that is thick at that temperature may not have had time to settle, which those errors leave out.

A surface takes away the barrier to melting, so such a melt was stacked on a slab of the crystal 26.8 Å thick, cut across the b axis where that leaves the least dipole. That gave 360 atoms, 45.9 Å long, with two interfaces of 262 Å². Copies settled for 2 ps at each temperature and then ran for 20 ps at zero pressure. Melting takes up heat and freezing gives it out, so the enthalpy shows which side grows. The table has it in meV per atom, from the mean of each run's first three values.

| Time (ps) | 940 K | 1050 K | 1170 K | 1290 K | 1400 K | 1520 K |
| --- | --- | --- | --- | --- | --- | --- |
| 0.5 | -0.7 | 7.3 | 0.0 | 6.7 | -1.7 | -3.0 |
| 1.5 | 6.2 | -5.5 | 2.8 | 1.0 | 0.2 | 5.3 |
| 2.5 | -5.6 | -1.9 | -2.8 | -7.7 | 1.5 | -2.3 |
| 3.5 | -0.7 | 5.7 | 6.3 | -3.9 | -1.6 | 5.4 |
| 4.5 | 1.2 | 4.6 | 4.4 | -2.8 | 8.6 | 4.2 |
| 5.5 | 0.2 | -5.7 | 15.1 | -5.3 | 8.1 | 14.4 |
| 6.5 | -1.1 | 1.4 | 3.2 | -9.6 | 8.2 | 12.9 |
| 7.5 | 2.9 | -2.9 | -3.2 | -10.2 | -9.9 | 15.6 |
| 8.5 | -5.7 | -8.7 | 4.6 | -1.6 | 6.0 | 6.6 |
| 9.5 | -1.4 | -14.2 | -5.9 | 14.4 | 10.4 | 13.2 |
| 10.5 | 4.4 | -6.6 | -3.8 | -0.4 | 9.2 | 17.2 |
| 11.5 | -3.2 | -8.4 | -6.4 | -5.7 | 7.5 | 24.4 |
| 12.5 | 0.5 | -10.7 | -11.0 | -6.9 | -9.1 | 24.7 |
| 13.5 | 2.5 | -11.0 | -0.7 | -7.2 | -5.2 | 35.2 |
| 14.5 | 5.9 | 0.5 | -8.4 | -7.5 | 7.0 | 38.2 |
| 15.5 | -1.9 | -4.6 | -8.6 | -3.3 | 16.8 | 25.9 |
| 16.5 | -0.2 | 3.9 | -5.3 | -5.5 | 16.5 | 29.1 |
| 17.5 | -2.0 | 6.6 | -4.0 | 1.2 | 25.0 | 19.7 |
| 18.5 | -0.2 | 0.5 | -21.6 | -3.6 | 17.5 | 24.1 |
| 19.5 | -8.8 | -4.4 | 1.9 | -1.2 | 17.9 | 36.9 |

The mean of the last three values, over the heat of melting of 86 meV per atom, is the run's rise, which is about the share of the box that melted between those times. It misses what melted sooner, so it can be small in a hot run whose slab has gone. Its error is from the scatter between successive values, taken 1.6 times since they are correlated. The table also gives the share of each element's atoms in the slab that ended within 1.5 Å of where they began, and the share of the melt's atoms within 0.7 Å of the crystal's lattice, carried on beyond its faces, at the start and at the end. A run melts if its rise is over 6% and over twice its error. If instead no element kept 30% of its places, its slab counts as gone, by melting while it settled, provided that a colder run melted. Otherwise it has only left its places, as sliding would do too. It grows if half the melt ends on the lattice, or if the enthalpy fell by 6% and the share on the lattice rose by 10 points, since a cold melt also gives out heat by relaxing.

| T (K) | Rise (%) | Cl kept (%) | Mn kept (%) | Fr kept (%) | Melt on the lattice (%) | Verdict |
| --- | --- | --- | --- | --- | --- | --- |
| 940 | -4 ± 6 | 100 | 100 | 94 | 11 to 5 | steady |
| 1050 | 1 ± 7 | 98 | 92 | 94 | 2 to 5 | steady |
| 1170 | -9 ± 10 | 99 | 90 | 90 | 2 to 7 | steady |
| 1290 | -1 ± 7 | 72 | 69 | 71 | 6 to 8 | steady |
| 1400 | 23 ± 9 | 76 | 67 | 73 | 2 to 7 | melts |
| 1520 | 31 ± 8 | 3 | 4 | 4 | 5 to 1 | melts |

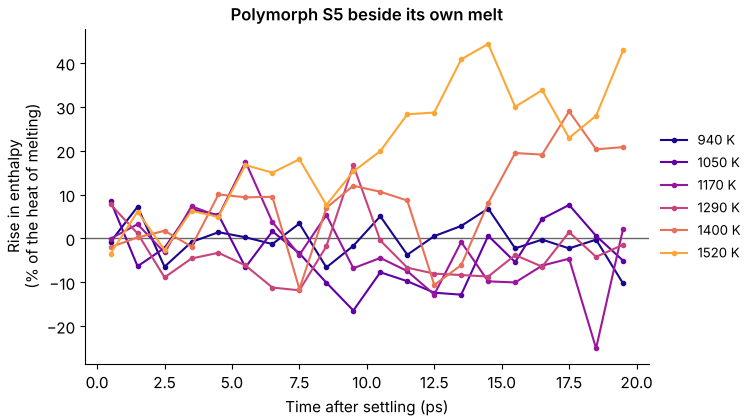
The enthalpy of a box of polymorph S5 and its melt against time, at 6 temperatures, from each run's start and as a share of the heat of melting. A rising line is melting, and a falling one is growth or a relaxing melt. A level line is a slab that neither melts nor grows, or one that has already gone.

Beside its own melt it melted from 1400 K, and at 1290 K did not clearly melt in 20 ps. It was never seen to grow, so the melting point may be well below 1400 K, and below runs in which the slab stood. A complex crystal grows far more slowly than it melts, and a slab this thin can melt a little below the bulk. This is melting to a liquid of the same composition, and a real sample may first split into other compounds, which takes longer than any of these runs.

### Runs at fixed temperatures

Independent runs began from the crystal at rest. Each settled for 5 ps and was measured for 10 ps at zero pressure, and then ran for 10 ps in its mean cell with a weak thermostat, so that the vibrations are undisturbed. The temperatures were chosen from the runs above. The enthalpy is measured from the crystal at rest, and errors are from five blocks, taken 1.5 times since blocks so short are correlated.

| T set (K) | T found (K) | Enthalpy (meV/atom) | V (Å³/atom) | a (Å) | b (Å) | c (Å) | α (°) | β (°) | γ (°) |
| --- | --- | --- | --- | --- | --- | --- | --- | --- | --- |
| 300 | 304 | 80.0 ± 1.5 | 26.530 ± 0.105 | 5.650 ± 0.004 | 7.360 ± 0.034 | 7.356 ± 0.014 | 60.16 ± 0.61 | 90.49 ± 0.15 | 90.51 ± 0.12 |
| 550 | 547 | 145.6 ± 5.1 | 27.272 ± 0.115 | 5.682 ± 0.025 | 7.436 ± 0.061 | 7.348 ± 0.016 | 61.49 ± 0.57 | 90.36 ± 0.45 | 90.26 ± 0.20 |
| 800 | 817 | 222.2 ± 4.5 | 28.210 ± 0.191 | 5.728 ± 0.019 | 7.543 ± 0.029 | 7.498 ± 0.084 | 60.59 ± 0.56 | 90.82 ± 0.40 | 90.08 ± 0.45 |
| 1050 | 1104 | 302.2 ± 5.8 | 28.894 ± 0.158 | 5.769 ± 0.037 | 7.569 ± 0.047 | 7.674 ± 0.044 | 59.65 ± 0.50 | 90.84 ± 0.52 | 90.75 ± 0.94 |
| 1300 | 1283 | 364.0 ± 8.3 | 31.295 ± 1.005 | 5.795 ± 0.046 | 7.915 ± 0.081 | 7.993 ± 0.111 | 58.61 ± 0.45 | 88.91 ± 0.61 | 89.66 ± 0.44 |

A run that is still changing shows a drift. These are successive tenths of each measured stretch, as the enthalpy in meV per atom and V in Å³ per atom.

| Tenth | 300 K | 550 K | 800 K | 1050 K | 1300 K |
| --- | --- | --- | --- | --- | --- |
| 1 | 81.6, 26.649 | 148.5, 27.406 | 233.3, 28.873 | 293.3, 28.659 | 355.1, 29.974 |
| 2 | 79.1, 26.954 | 140.1, 27.436 | 222.4, 28.524 | 299.6, 28.348 | 368.2, 29.439 |
| 3 | 80.8, 26.571 | 132.0, 27.134 | 209.8, 28.376 | 303.8, 28.758 | 350.2, 29.561 |
| 4 | 75.4, 26.448 | 135.1, 26.901 | 212.7, 27.645 | 298.2, 29.167 | 345.9, 30.331 |
| 5 | 77.9, 26.526 | 142.5, 27.177 | 213.5, 27.721 | 302.1, 29.044 | 339.7, 30.719 |
| 6 | 77.1, 26.446 | 147.2, 27.306 | 225.5, 28.308 | 318.2, 29.017 | 375.3, 31.430 |
| 7 | 77.2, 26.402 | 151.0, 27.393 | 221.4, 28.214 | 322.1, 29.116 | 374.8, 32.038 |
| 8 | 84.6, 26.389 | 152.3, 27.444 | 228.9, 28.001 | 303.4, 29.071 | 384.6, 32.942 |
| 9 | 85.1, 26.184 | 156.5, 27.381 | 228.2, 28.206 | 297.0, 29.063 | 386.3, 32.695 |
| 10 | 80.8, 26.691 | 148.8, 27.197 | 226.4, 28.255 | 288.3, 28.642 | 364.6, 33.151 |

Straight lines were put through the runs at 300, 550 and 800 K. They take the two coldest runs, and further ones for as long as the framework stands, no element diffuses and the relaxed frame stays within 3 meV per atom of the coldest's (below). A line's slope is Σ (T − T̄) y / Σ (T − T̄)², where T is the temperature found and Σ (T − T̄)² = 131706 K². With y = ln V, the volume's expansion is 15.778/131706 = 120 ± 15 × 10⁻⁶/K. The same for a, b and c gives 27 ± 7, 48 ± 12 and 38 ± 23 × 10⁻⁶/K. With y the enthalpy in meV, the heat capacity is 36524/131706 = 0.2773 meV/K per atom, or 3.22 ± 0.11 k. The errors are from the blocks' errors, or from the points' scatter about the line where that is larger. These are means over that range with classical nuclei, and a classical harmonic crystal has exactly 3 k.

### Whether it survives

The last frame of each run was relaxed at 0 K, cell and all. A crystal that only vibrated returns to its starting energy, one that gathered defects ends above it, and an end below it is a lower structure or distortion that this box can hold. The framework counts as standing if the order's mean over the atoms is over 0.2 and some element's is over 0.3.

| T (K) | Cl order | Mn order | Fr order | Mean order | Relaxed energy (meV/atom) | Relaxed V (Å³/atom) | Atoms off their sites |
| --- | --- | --- | --- | --- | --- | --- | --- |
| 300 | 0.93 | 0.98 | 0.95 | 0.95 | 0.0 | 25.685 | 0 |
| 550 | 0.86 | 0.96 | 0.92 | 0.89 | 0.0 | 25.681 | 0 |
| 800 | 0.81 | 0.94 | 0.87 | 0.85 | 0.0 | 25.681 | 0 |
| 1050 | 0.72 | 0.83 | 0.83 | 0.77 | -5.1 | 26.354 | 6 Mn |
| 1300 | 0.48 | 0.47 | 0.73 | 0.53 | -9.9 | 28.953 | 3 Cl, 18 Mn |

The framework stood for 25 ps at 300, 550, 800, 1050 and 1300 K. Relaxed at 0 K, the last frame from 300, 550 and 800 K returned to the starting structure. That from 1300 K ended 9.9 meV per atom below the starting structure, with 21 atoms more than 0.7 Å from any starting site of their element, and 1050 K gave a lower state too. Cl changed place at 1300 K without travelling far, whether by hops, by groups that turn or by a part that slid. Most Mn atoms were at some time over 1 Å from their first site at 1300 K, though no D was resolved. Wide swings, groups that turn or tilt, and a few hops can each do that.

### Thermal motion

The atoms' paths were followed over the last 20 ps of each run.

The mean squared displacement of Cl, in Å²:

| Time (ps) | 300 K | 550 K | 800 K | 1050 K | 1300 K |
| --- | --- | --- | --- | --- | --- |
| 0.05 | 0.041 | 0.077 | 0.118 | 0.155 | 0.199 |
| 0.10 | 0.078 | 0.153 | 0.240 | 0.329 | 0.496 |
| 0.15 | 0.079 | 0.157 | 0.247 | 0.353 | 0.699 |
| 0.20 | 0.089 | 0.179 | 0.270 | 0.376 | 0.817 |
| 0.31 | 0.090 | 0.201 | 0.302 | 0.418 | 0.972 |
| 0.51 | 0.083 | 0.213 | 0.293 | 0.398 | 1.045 |
| 0.82 | 0.093 | 0.208 | 0.308 | 0.398 | 1.152 |
| 1.27 | 0.076 | 0.154 | 0.241 | 0.361 | 1.110 |
| 1.99 | 0.080 | 0.191 | 0.280 | 0.390 | 1.233 |
| 3.01 | 0.086 | 0.203 | 0.266 | 0.375 | 1.367 |
| 3.98 | 0.082 | 0.176 | 0.257 | 0.355 | 1.533 |
| 5.00 | 0.068 | 0.165 | 0.270 | 0.366 | 1.602 |
| 6.02 | 0.072 | 0.183 | 0.274 | 0.373 | 1.791 |
| 6.99 | 0.078 | 0.185 | 0.273 | 0.395 | 1.994 |
| 8.01 | 0.084 | 0.183 | 0.247 | 0.389 | 2.103 |

The mean squared displacement of Mn, in Å²:

| Time (ps) | 300 K | 550 K | 800 K | 1050 K | 1300 K |
| --- | --- | --- | --- | --- | --- |
| 0.05 | 0.024 | 0.045 | 0.070 | 0.090 | 0.109 |
| 0.10 | 0.037 | 0.076 | 0.123 | 0.172 | 0.262 |
| 0.15 | 0.051 | 0.100 | 0.153 | 0.219 | 0.423 |
| 0.20 | 0.064 | 0.132 | 0.199 | 0.280 | 0.565 |
| 0.31 | 0.070 | 0.153 | 0.213 | 0.312 | 0.780 |
| 0.51 | 0.050 | 0.154 | 0.203 | 0.311 | 0.994 |
| 0.82 | 0.068 | 0.154 | 0.217 | 0.319 | 1.200 |
| 1.27 | 0.051 | 0.101 | 0.158 | 0.310 | 1.269 |
| 1.99 | 0.055 | 0.146 | 0.199 | 0.372 | 1.526 |
| 3.01 | 0.061 | 0.148 | 0.180 | 0.387 | 1.798 |
| 3.98 | 0.056 | 0.119 | 0.179 | 0.398 | 2.076 |
| 5.00 | 0.045 | 0.111 | 0.183 | 0.448 | 2.336 |
| 6.02 | 0.043 | 0.134 | 0.198 | 0.438 | 2.606 |
| 6.99 | 0.050 | 0.132 | 0.188 | 0.480 | 2.876 |
| 8.01 | 0.056 | 0.130 | 0.160 | 0.484 | 3.157 |

The mean squared displacement of Fr, in Å²:

| Time (ps) | 300 K | 550 K | 800 K | 1050 K | 1300 K |
| --- | --- | --- | --- | --- | --- |
| 0.05 | 0.009 | 0.018 | 0.025 | 0.034 | 0.043 |
| 0.10 | 0.034 | 0.066 | 0.092 | 0.124 | 0.155 |
| 0.15 | 0.070 | 0.138 | 0.191 | 0.257 | 0.318 |
| 0.20 | 0.112 | 0.222 | 0.308 | 0.412 | 0.512 |
| 0.31 | 0.185 | 0.383 | 0.534 | 0.706 | 0.905 |
| 0.51 | 0.192 | 0.460 | 0.669 | 0.852 | 1.325 |
| 0.82 | 0.055 | 0.159 | 0.250 | 0.334 | 1.036 |
| 1.27 | 0.167 | 0.332 | 0.463 | 0.630 | 0.893 |
| 1.99 | 0.133 | 0.283 | 0.343 | 0.481 | 1.002 |
| 3.01 | 0.144 | 0.313 | 0.390 | 0.509 | 0.998 |
| 3.98 | 0.119 | 0.297 | 0.391 | 0.510 | 1.010 |
| 5.00 | 0.103 | 0.265 | 0.358 | 0.512 | 0.999 |
| 6.02 | 0.112 | 0.284 | 0.366 | 0.511 | 1.021 |
| 6.99 | 0.140 | 0.263 | 0.375 | 0.559 | 0.996 |
| 8.01 | 0.138 | 0.260 | 0.366 | 0.520 | 0.967 |

U is the variance of an atom's position along one direction, for the atoms that kept to one site, with their mean position over each picosecond within 1 Å of it, and B = 8π²U is the thermal factor that diffraction would measure. Their errors are from the scatter among copies of one site, and from how far the run was off its temperature, and are doubled, since the copies don't move independently. The counts and the furthest move compare an atom's mean position in the last picosecond with that in the first, so they leave out vibration and fast turning. D is a sixth of the slope of the mean squared displacement, between a tenth and four tenths of the run. It is resolved if it's over three times its error, from resampling the atoms, and ten atoms went beyond 2 Å, or if it's over twice its error and five went beyond 6 Å. The element then diffuses if two went beyond 6 Å, and otherwise D is an upper limit. Short of that, it changes place if any atom went beyond 2 Å, and strays if over a quarter of its atoms didn't keep to one site. Otherwise it vibrates, off its site if half its atoms ended over 0.5 Å from any.

| T (K) | Element | Atoms | Kept one site | Median from a site (Å) | U (Å²) | B (Å²) | Over 2 Å | Over 6 Å | Furthest (Å) | D (cm²/s) | Verdict |
| --- | --- | --- | --- | --- | --- | --- | --- | --- | --- | --- | --- |
| 300 | Cl | 72 | 72 | 0.03 | 0.0131 ± 0.0004 | 1.03 ± 0.03 | 0 | 0 | 0.1 | not resolved | vibrates |
| 300 | Mn | 24 | 24 | 0.02 | 0.0087 ± 0.0004 | 0.69 ± 0.03 | 0 | 0 | 0.1 | not resolved | vibrates |
| 300 | Fr | 24 | 24 | 0.04 | 0.0199 ± 0.0015 | 1.57 ± 0.11 | 0 | 0 | 0.1 | not resolved | vibrates |
| 550 | Cl | 72 | 72 | 0.06 | 0.0296 ± 0.0007 | 2.33 ± 0.05 | 0 | 0 | 0.2 | not resolved | vibrates |
| 550 | Mn | 24 | 24 | 0.04 | 0.0209 ± 0.0010 | 1.65 ± 0.08 | 0 | 0 | 0.1 | not resolved | vibrates |
| 550 | Fr | 24 | 24 | 0.06 | 0.0447 ± 0.0027 | 3.53 ± 0.22 | 0 | 0 | 0.2 | not resolved | vibrates |
| 800 | Cl | 72 | 72 | 0.08 | 0.0432 ± 0.0020 | 3.41 ± 0.16 | 0 | 0 | 0.2 | not resolved | vibrates |
| 800 | Mn | 24 | 24 | 0.05 | 0.0295 ± 0.0018 | 2.33 ± 0.14 | 0 | 0 | 0.1 | not resolved | vibrates |
| 800 | Fr | 24 | 24 | 0.08 | 0.0646 ± 0.0049 | 5.10 ± 0.39 | 0 | 0 | 0.3 | not resolved | vibrates |
| 1050 | Cl | 72 | 71 | 0.11 | 0.0622 ± 0.0073 | 4.91 ± 0.58 | 0 | 0 | 0.6 | not resolved | vibrates |
| 1050 | Mn | 24 | 20 | 0.08 | 0.0425 ± 0.0098 | 3.36 ± 0.77 | 3 | 0 | 2.9 | not resolved | changes place |
| 1050 | Fr | 24 | 24 | 0.13 | 0.0861 ± 0.0102 | 6.80 ± 0.81 | 0 | 0 | 0.3 | not resolved | vibrates |
| 1300 | Cl | 72 | 52 | 0.31 | 0.1690 ± 0.0097 | 13.34 ± 0.76 | 10 | 0 | 3.9 | at most 2.45e-6 ± 7.33e-7 | changes place |
| 1300 | Mn | 24 | 1 | 0.75 | none | none | 9 | 0 | 3.5 | not resolved | changes place |
| 1300 | Fr | 24 | 22 | 0.32 | 0.1565 ± 0.0118 | 12.36 ± 0.93 | 0 | 0 | 0.7 | not resolved | vibrates |

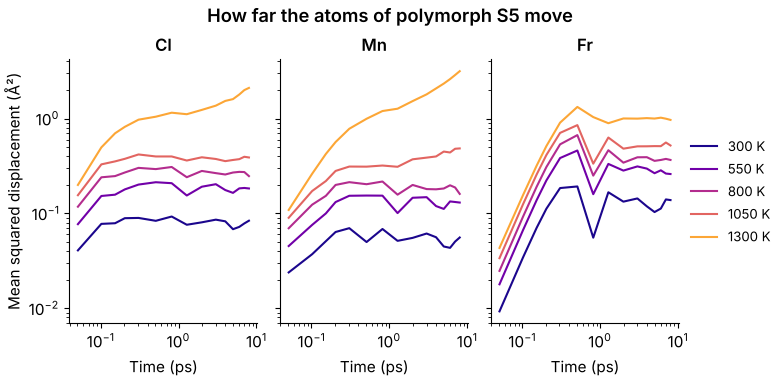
Each element's mean squared displacement against time in polymorph S5, with no defects put in. A level line is bounded motion, such as vibration or a group's turning, and one that keeps rising is hopping, diffusion or the sliding of layers or chains.

### Radial distributions

g(r) is the density of one element's atoms at a distance r from another's, over their mean density. It was gathered in the mean cell in steps of 0.05 Å, and is printed in steps of 0.1 Å from the first that isn't empty.

At 300 K:

| r (Å) | Cl–Cl | Cl–Mn | Cl–Fr | Mn–Mn | Mn–Fr | Fr–Fr |
| --- | --- | --- | --- | --- | --- | --- |
| 2.15 | 0 | 0.17 | 0 | 0 | 0 | 0 |
| 2.25 | 0 | 6.81 | 0 | 0 | 0 | 0 |
| 2.35 | 0 | 18.74 | 0 | 0 | 0 | 0 |
| 2.45 | 0 | 10.33 | 0 | 0 | 0 | 0 |
| 2.55 | 0 | 1.48 | 0 | 0.11 | 0 | 0 |
| 2.65 | 0 | 0.09 | 0 | 2.29 | 0 | 0 |
| 2.75 | 0 | 0.01 | 0 | 8.61 | 0 | 0 |
| 2.85 | 0 | 0 | 0 | 10.35 | 0 | 0 |
| 2.95 | 0 | 0 | 0 | 4.40 | 0 | 0 |
| 3.05 | 0.21 | 0 | 0 | 0.69 | 0 | 0 |
| 3.15 | 1.52 | 0 | 0.01 | 0.04 | 0 | 0 |
| 3.25 | 3.92 | 0 | 0.15 | 0 | 0 | 0 |
| 3.35 | 6.08 | 0 | 0.88 | 0 | 0 | 0 |
| 3.45 | 4.50 | 0 | 3.34 | 0 | 0 | 0 |
| 3.55 | 1.89 | 0 | 6.09 | 0 | 0 | 0 |
| 3.65 | 0.50 | 0 | 7.38 | 0 | 0 | 0 |
| 3.75 | 0.21 | 0 | 6.46 | 0 | 0 | 0 |
| 3.85 | 0.43 | 0 | 4.00 | 0 | 0 | 0 |
| 3.95 | 0.80 | 0 | 1.91 | 0 | 0 | 0 |
| 4.05 | 1.02 | 0 | 0.69 | 0 | 0.13 | 0 |
| 4.15 | 0.95 | 0 | 0.21 | 0 | 0.89 | 0 |
| 4.25 | 0.56 | 0 | 0.05 | 0 | 2.69 | 0 |
| 4.35 | 0.22 | 0.08 | 0.01 | 0 | 6.17 | 0 |
| 4.45 | 0.08 | 0.66 | 0 | 0 | 8.28 | 0.05 |
| 4.55 | 0.20 | 2.70 | 0 | 0 | 6.96 | 0.12 |
| 4.65 | 0.94 | 3.45 | 0 | 0 | 4.23 | 0.36 |
| 4.75 | 1.23 | 2.26 | 0 | 0 | 1.61 | 0.92 |
| 4.85 | 0.66 | 0.57 | 0 | 0 | 0.50 | 2.23 |
| 4.95 | 0.26 | 0.07 | 0 | 0 | 0.10 | 3.76 |
| 5.05 | 0.42 | 0 | 0 | 0 | 0.02 | 4.94 |
| 5.15 | 0.75 | 0 | 0 | 0 | 0.01 | 4.77 |
| 5.25 | 1.09 | 0 | 0 | 0 | 0 | 3.89 |
| 5.35 | 1.24 | 0 | 0 | 0 | 0 | 2.46 |
| 5.45 | 0.95 | 0.01 | 0 | 0.15 | 0.01 | 1.92 |
| 5.55 | 0.96 | 0.09 | 0.01 | 1.69 | 0.04 | 1.54 |
| 5.65 | 0.87 | 0.36 | 0.04 | 3.04 | 0.31 | 1.49 |
| 5.75 | 0.54 | 1.17 | 0.21 | 1.49 | 1.38 | 1.17 |
| 5.85 | 0.20 | 2.32 | 0.75 | 0.24 | 3.08 | 0.71 |
| 5.95 | 0.09 | 3.11 | 1.82 | 0 | 4.21 | 0.42 |

At 550 K:

| r (Å) | Cl–Cl | Cl–Mn | Cl–Fr | Mn–Mn | Mn–Fr | Fr–Fr |
| --- | --- | --- | --- | --- | --- | --- |
| 2.05 | 0 | 0.01 | 0 | 0 | 0 | 0 |
| 2.15 | 0 | 1.14 | 0 | 0 | 0 | 0 |
| 2.25 | 0 | 7.33 | 0 | 0 | 0 | 0 |
| 2.35 | 0 | 14.14 | 0 | 0 | 0 | 0 |
| 2.45 | 0 | 10.14 | 0 | 0 | 0 | 0 |
| 2.55 | 0 | 3.90 | 0 | 0.72 | 0 | 0 |
| 2.65 | 0 | 1.17 | 0 | 3.49 | 0 | 0 |
| 2.75 | 0 | 0.20 | 0 | 7.58 | 0 | 0 |
| 2.85 | 0.01 | 0.06 | 0 | 6.76 | 0 | 0 |
| 2.95 | 0.06 | 0.01 | 0 | 5.21 | 0 | 0 |
| 3.05 | 0.59 | 0.01 | 0.04 | 2.31 | 0 | 0 |
| 3.15 | 1.95 | 0 | 0.19 | 0.70 | 0 | 0 |
| 3.25 | 3.33 | 0 | 0.77 | 0.14 | 0 | 0 |
| 3.35 | 4.54 | 0 | 1.84 | 0.03 | 0 | 0 |
| 3.45 | 3.92 | 0 | 3.25 | 0 | 0 | 0 |
| 3.55 | 2.58 | 0 | 4.67 | 0 | 0 | 0 |
| 3.65 | 1.42 | 0 | 5.36 | 0 | 0 | 0 |
| 3.75 | 0.72 | 0 | 4.85 | 0 | 0 | 0 |
| 3.85 | 0.53 | 0 | 4.03 | 0 | 0.02 | 0 |
| 3.95 | 0.67 | 0 | 2.82 | 0 | 0.20 | 0 |
| 4.05 | 0.65 | 0 | 1.79 | 0 | 0.55 | 0 |
| 4.15 | 0.65 | 0.01 | 0.96 | 0 | 1.48 | 0 |
| 4.25 | 0.50 | 0.04 | 0.53 | 0 | 2.83 | 0.06 |
| 4.35 | 0.48 | 0.31 | 0.22 | 0 | 4.34 | 0.08 |
| 4.45 | 0.30 | 0.95 | 0.10 | 0 | 6.14 | 0.36 |
| 4.55 | 0.51 | 1.91 | 0.02 | 0 | 5.49 | 0.45 |
| 4.65 | 0.75 | 2.54 | 0.02 | 0 | 4.17 | 0.97 |
| 4.75 | 0.99 | 2.23 | 0 | 0 | 3.08 | 1.46 |
| 4.85 | 0.85 | 1.25 | 0 | 0 | 1.76 | 1.67 |
| 4.95 | 0.60 | 0.51 | 0 | 0 | 1.08 | 2.88 |
| 5.05 | 0.53 | 0.14 | 0 | 0 | 0.38 | 3.32 |
| 5.15 | 0.62 | 0.03 | 0 | 0 | 0.23 | 3.33 |
| 5.25 | 0.77 | 0.02 | 0 | 0 | 0.05 | 3.49 |
| 5.35 | 0.87 | 0.04 | 0 | 0.08 | 0.03 | 2.90 |
| 5.45 | 0.88 | 0.11 | 0.02 | 0.43 | 0.10 | 2.68 |
| 5.55 | 0.93 | 0.28 | 0.06 | 1.25 | 0.27 | 2.18 |
| 5.65 | 0.89 | 0.56 | 0.18 | 2.02 | 0.69 | 1.78 |
| 5.75 | 0.74 | 1.04 | 0.43 | 1.71 | 1.38 | 1.26 |
| 5.85 | 0.52 | 1.69 | 0.94 | 0.93 | 2.18 | 1.02 |
| 5.95 | 0.45 | 1.92 | 1.49 | 0.25 | 2.98 | 0.66 |

At 800 K:

| r (Å) | Cl–Cl | Cl–Mn | Cl–Fr | Mn–Mn | Mn–Fr | Fr–Fr |
| --- | --- | --- | --- | --- | --- | --- |
| 2.05 | 0 | 0.19 | 0 | 0 | 0 | 0 |
| 2.15 | 0 | 1.88 | 0 | 0 | 0 | 0 |
| 2.25 | 0 | 7.78 | 0 | 0 | 0 | 0 |
| 2.35 | 0 | 12.12 | 0 | 0 | 0 | 0 |
| 2.45 | 0 | 9.70 | 0 | 0.06 | 0 | 0 |
| 2.55 | 0 | 4.74 | 0 | 1.88 | 0 | 0 |
| 2.65 | 0 | 1.70 | 0 | 4.21 | 0 | 0 |
| 2.75 | 0.01 | 0.56 | 0 | 5.00 | 0 | 0 |
| 2.85 | 0.05 | 0.24 | 0 | 6.04 | 0 | 0 |
| 2.95 | 0.29 | 0.10 | 0.01 | 4.29 | 0 | 0 |
| 3.05 | 1.02 | 0.04 | 0.14 | 3.14 | 0 | 0 |
| 3.15 | 1.90 | 0.03 | 0.46 | 1.94 | 0 | 0 |
| 3.25 | 3.15 | 0.01 | 0.86 | 0.74 | 0 | 0 |
| 3.35 | 3.78 | 0 | 2.06 | 0.14 | 0 | 0 |
| 3.45 | 3.44 | 0 | 2.81 | 0.03 | 0 | 0 |
| 3.55 | 2.64 | 0 | 3.94 | 0 | 0 | 0 |
| 3.65 | 1.75 | 0 | 4.18 | 0 | 0 | 0 |
| 3.75 | 1.06 | 0 | 4.29 | 0 | 0.03 | 0 |
| 3.85 | 0.63 | 0 | 3.72 | 0 | 0.06 | 0 |
| 3.95 | 0.55 | 0 | 3.04 | 0 | 0.37 | 0 |
| 4.05 | 0.55 | 0 | 2.25 | 0 | 0.77 | 0 |
| 4.15 | 0.56 | 0.04 | 1.61 | 0 | 1.49 | 0 |
| 4.25 | 0.64 | 0.19 | 1.06 | 0 | 2.55 | 0.06 |
| 4.35 | 0.56 | 0.39 | 0.58 | 0 | 3.37 | 0.16 |
| 4.45 | 0.52 | 0.95 | 0.39 | 0 | 4.21 | 0.24 |
| 4.55 | 0.61 | 1.62 | 0.17 | 0 | 4.98 | 0.60 |
| 4.65 | 0.80 | 1.95 | 0.10 | 0 | 4.51 | 0.74 |
| 4.75 | 0.89 | 1.91 | 0.03 | 0 | 3.46 | 1.38 |
| 4.85 | 0.85 | 1.48 | 0.01 | 0 | 2.58 | 2.02 |
| 4.95 | 0.68 | 0.91 | 0.01 | 0 | 1.68 | 2.23 |
| 5.05 | 0.49 | 0.45 | 0 | 0 | 1.01 | 2.68 |
| 5.15 | 0.56 | 0.17 | 0 | 0 | 0.52 | 3.29 |
| 5.25 | 0.66 | 0.06 | 0 | 0.01 | 0.31 | 3.07 |
| 5.35 | 0.70 | 0.04 | 0.01 | 0.20 | 0.20 | 3.10 |
| 5.45 | 0.86 | 0.08 | 0.06 | 0.49 | 0.20 | 2.75 |
| 5.55 | 0.92 | 0.19 | 0.13 | 0.91 | 0.38 | 2.29 |
| 5.65 | 0.88 | 0.39 | 0.27 | 1.43 | 0.87 | 1.81 |
| 5.75 | 0.79 | 0.72 | 0.51 | 1.55 | 1.22 | 1.52 |
| 5.85 | 0.71 | 1.13 | 0.80 | 1.11 | 1.79 | 1.26 |
| 5.95 | 0.60 | 1.50 | 1.23 | 0.68 | 2.32 | 0.78 |

At 1050 K:

| r (Å) | Cl–Cl | Cl–Mn | Cl–Fr | Mn–Mn | Mn–Fr | Fr–Fr |
| --- | --- | --- | --- | --- | --- | --- |
| 1.65 | 0 | 0 | 0 | 1.67 | 0 | 0 |
| 1.75 | 0 | 0 | 0 | 3.40 | 0 | 0 |
| 1.85 | 0 | 0 | 0 | 0.46 | 0 | 0 |
| 1.95 | 0 | 0 | 0 | 0.10 | 0 | 0 |
| 2.05 | 0 | 0.42 | 0 | 0.09 | 0 | 0 |
| 2.15 | 0 | 3.13 | 0 | 0 | 0 | 0 |
| 2.25 | 0 | 7.81 | 0 | 0 | 0 | 0 |
| 2.35 | 0 | 10.24 | 0 | 0 | 0 | 0 |
| 2.45 | 0 | 7.77 | 0 | 0.51 | 0 | 0 |
| 2.55 | 0 | 4.29 | 0 | 1.29 | 0 | 0 |
| 2.65 | 0 | 2.06 | 0 | 3.98 | 0 | 0 |
| 2.75 | 0.04 | 1.05 | 0 | 4.10 | 0 | 0 |
| 2.85 | 0.14 | 0.58 | 0.01 | 4.20 | 0 | 0 |
| 2.95 | 0.45 | 0.38 | 0.08 | 2.61 | 0 | 0 |
| 3.05 | 1.15 | 0.31 | 0.25 | 3.19 | 0 | 0 |
| 3.15 | 2.02 | 0.30 | 0.70 | 1.78 | 0 | 0 |
| 3.25 | 2.80 | 0.11 | 1.43 | 0.88 | 0 | 0 |
| 3.35 | 3.08 | 0.19 | 2.07 | 0.65 | 0 | 0 |
| 3.45 | 2.84 | 0.16 | 3.12 | 0.35 | 0 | 0 |
| 3.55 | 2.36 | 0.12 | 3.32 | 0.03 | 0.03 | 0 |
| 3.65 | 2.02 | 0.09 | 3.65 | 0.06 | 0.10 | 0 |
| 3.75 | 1.18 | 0.08 | 3.48 | 0.08 | 0.14 | 0 |
| 3.85 | 1.08 | 0.07 | 3.20 | 0.13 | 0.32 | 0 |
| 3.95 | 0.72 | 0.07 | 3.06 | 0.10 | 0.42 | 0 |
| 4.05 | 0.64 | 0.05 | 2.31 | 0.02 | 1.06 | 0 |
| 4.15 | 0.59 | 0.16 | 1.74 | 0.11 | 1.41 | 0.09 |
| 4.25 | 0.62 | 0.29 | 1.31 | 0.08 | 2.21 | 0.15 |
| 4.35 | 0.68 | 0.52 | 0.93 | 0.02 | 3.10 | 0.22 |
| 4.45 | 0.60 | 0.86 | 0.61 | 0.08 | 3.61 | 0.45 |
| 4.55 | 0.70 | 1.22 | 0.36 | 0.04 | 4.19 | 0.54 |
| 4.65 | 0.85 | 1.40 | 0.23 | 0.09 | 3.62 | 0.87 |
| 4.75 | 0.78 | 1.53 | 0.12 | 0.05 | 3.34 | 1.46 |
| 4.85 | 0.81 | 1.23 | 0.08 | 0.15 | 2.66 | 2.02 |
| 4.95 | 0.67 | 0.96 | 0.04 | 0.11 | 2.19 | 2.10 |
| 5.05 | 0.57 | 0.70 | 0.03 | 0.08 | 1.44 | 2.43 |
| 5.15 | 0.64 | 0.44 | 0.02 | 0.10 | 1.09 | 2.73 |
| 5.25 | 0.60 | 0.29 | 0.03 | 0.10 | 0.68 | 2.61 |
| 5.35 | 0.71 | 0.25 | 0.03 | 0.19 | 0.57 | 2.92 |
| 5.45 | 0.81 | 0.25 | 0.08 | 0.50 | 0.61 | 2.31 |
| 5.55 | 0.82 | 0.41 | 0.17 | 0.74 | 0.61 | 2.40 |
| 5.65 | 0.88 | 0.54 | 0.30 | 1.04 | 1.00 | 2.03 |
| 5.75 | 0.82 | 0.75 | 0.56 | 1.11 | 1.30 | 1.80 |
| 5.85 | 0.74 | 0.91 | 0.83 | 0.93 | 1.40 | 1.38 |
| 5.95 | 0.78 | 1.17 | 1.13 | 0.81 | 1.86 | 1.01 |

At 1300 K:

| r (Å) | Cl–Cl | Cl–Mn | Cl–Fr | Mn–Mn | Mn–Fr | Fr–Fr |
| --- | --- | --- | --- | --- | --- | --- |
| 1.55 | 0 | 0 | 0 | 0.17 | 0 | 0 |
| 1.65 | 0 | 0 | 0 | 9.75 | 0 | 0 |
| 1.75 | 0 | 0 | 0 | 21.17 | 0 | 0 |
| 1.85 | 0 | 0 | 0 | 7.73 | 0 | 0 |
| 1.95 | 0 | 0.11 | 0 | 0.55 | 0 | 0 |
| 2.05 | 0 | 1.63 | 0 | 0.30 | 0 | 0 |
| 2.15 | 0 | 5.79 | 0 | 0.09 | 0 | 0 |
| 2.25 | 0 | 7.43 | 0 | 0 | 0 | 0 |
| 2.35 | 0 | 5.54 | 0 | 0.15 | 0 | 0 |
| 2.45 | 0 | 3.37 | 0 | 0.41 | 0 | 0 |
| 2.55 | 0 | 1.81 | 0 | 0.13 | 0 | 0 |
| 2.65 | 0.01 | 1.31 | 0 | 0.12 | 0 | 0 |
| 2.75 | 0.02 | 0.92 | 0.03 | 0.06 | 0 | 0 |
| 2.85 | 0.21 | 0.95 | 0.08 | 0.15 | 0 | 0 |
| 2.95 | 0.48 | 0.97 | 0.30 | 0.05 | 0 | 0 |
| 3.05 | 0.96 | 1.12 | 0.58 | 0.09 | 0 | 0 |
| 3.15 | 1.22 | 1.30 | 1.46 | 0.17 | 0 | 0 |
| 3.25 | 1.68 | 1.36 | 2.06 | 0.12 | 0.02 | 0 |
| 3.35 | 1.84 | 1.50 | 2.56 | 0.04 | 0.06 | 0 |
| 3.45 | 2.06 | 1.08 | 2.91 | 0.07 | 0.07 | 0 |
| 3.55 | 1.98 | 0.89 | 3.06 | 0.16 | 0.25 | 0 |
| 3.65 | 1.89 | 0.61 | 2.85 | 0.25 | 0.39 | 0 |
| 3.75 | 1.75 | 0.54 | 2.73 | 0.15 | 0.38 | 0 |
| 3.85 | 1.61 | 0.40 | 2.62 | 0.20 | 0.64 | 0.06 |
| 3.95 | 1.44 | 0.44 | 2.23 | 0.24 | 0.90 | 0.08 |
| 4.05 | 1.29 | 0.40 | 1.85 | 0.23 | 1.24 | 0.10 |
| 4.15 | 1.08 | 0.37 | 1.58 | 0.24 | 1.58 | 0.12 |
| 4.25 | 1.04 | 0.40 | 1.31 | 0.28 | 1.58 | 0.23 |
| 4.35 | 0.87 | 0.47 | 1.13 | 0.26 | 1.99 | 0.44 |
| 4.45 | 0.85 | 0.43 | 0.95 | 0.36 | 2.06 | 0.50 |
| 4.55 | 0.72 | 0.59 | 0.86 | 0.42 | 2.28 | 0.60 |
| 4.65 | 0.74 | 0.57 | 0.62 | 0.33 | 2.28 | 1.11 |
| 4.75 | 0.72 | 0.63 | 0.50 | 0.44 | 2.27 | 1.21 |
| 4.85 | 0.63 | 0.60 | 0.38 | 0.70 | 2.25 | 1.38 |
| 4.95 | 0.71 | 0.60 | 0.30 | 0.56 | 2.17 | 1.64 |
| 5.05 | 0.73 | 0.68 | 0.30 | 0.52 | 2.16 | 1.79 |
| 5.15 | 0.68 | 0.60 | 0.20 | 0.53 | 1.90 | 1.88 |
| 5.25 | 0.78 | 0.66 | 0.22 | 0.53 | 1.79 | 2.11 |
| 5.35 | 0.84 | 0.73 | 0.22 | 0.45 | 1.82 | 2.65 |
| 5.45 | 0.72 | 0.79 | 0.25 | 0.45 | 1.74 | 2.18 |
| 5.55 | 0.85 | 0.81 | 0.24 | 0.75 | 1.77 | 2.17 |
| 5.65 | 0.88 | 0.95 | 0.33 | 0.63 | 1.89 | 2.28 |
| 5.75 | 0.84 | 0.99 | 0.40 | 0.44 | 1.63 | 1.91 |
| 5.85 | 0.84 | 0.91 | 0.63 | 0.46 | 1.46 | 1.73 |
| 5.95 | 0.96 | 0.99 | 0.70 | 0.63 | 1.34 | 1.43 |

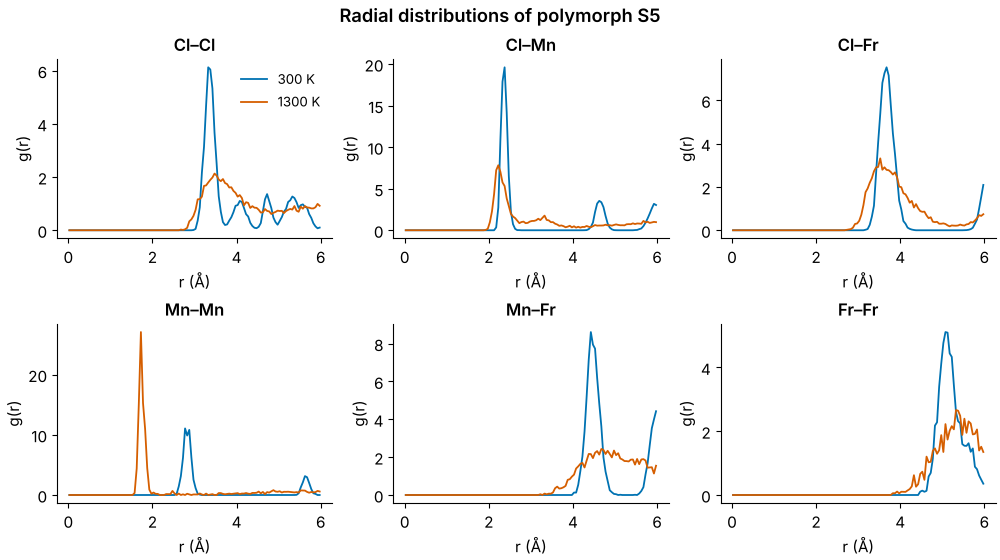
The radial distribution of each pair of elements in polymorph S5, at 300 and 1300 K.

The number of neighbours is the integral of 4πr²ρ g(r) out to the minimum after the first peak, on the finer steps. A peak under 0.8 doesn't count, and a pair is left out unless g(r), smoothed, then falls to under 1 and under 0.6 of the peak within the range gathered.

| T (K) | Pair | Peak (Å) | Height | Minimum (Å) | Of the second round the first | Of the first round the second |
| --- | --- | --- | --- | --- | --- | --- |
| 300 | Cl–Cl | 3.33 | 6.1 | 3.80 | 6.07 | 6.07 |
| 550 | Cl–Cl | 3.38 | 4.8 | 4.45 | 7.76 | 7.76 |
| 800 | Cl–Cl | 3.38 | 3.8 | 5.10 | 10.35 | 10.35 |
| 1050 | Cl–Cl | 3.38 | 3.1 | 5.10 | 10.21 | 10.21 |
| 1300 | Cl–Cl | 3.48 | 2.1 | 4.85 | 8.61 | 8.61 |
| 300 | Cl–Mn | 2.38 | 19.6 | 2.90 | 2.00 | 6.00 |
| 550 | Cl–Mn | 2.38 | 14.4 | 3.25 | 2.00 | 6.00 |
| 800 | Cl–Mn | 2.38 | 12.9 | 3.40 | 2.00 | 6.00 |
| 1050 | Cl–Mn | 2.33 | 10.5 | 4.00 | 2.03 | 6.10 |
| 1300 | Cl–Mn | 2.23 | 7.8 | 4.00 | 2.20 | 6.59 |
| 300 | Cl–Fr | 3.68 | 7.5 | 4.50 | 4.00 | 12.00 |
| 550 | Cl–Fr | 3.68 | 5.6 | 4.85 | 4.00 | 12.00 |
| 800 | Cl–Fr | 3.68 | 4.3 | 5.15 | 4.00 | 12.00 |
| 1050 | Cl–Fr | 3.68 | 3.7 | 5.15 | 4.00 | 12.00 |
| 1300 | Cl–Fr | 3.53 | 3.3 | 5.25 | 3.96 | 11.89 |
| 300 | Mn–Mn | 2.78 | 11.1 | 3.30 | 2.00 | 2.00 |
| 550 | Mn–Mn | 2.78 | 9.2 | 3.55 | 2.00 | 2.00 |
| 800 | Mn–Mn | 2.83 | 6.4 | 3.60 | 2.00 | 2.00 |
| 1050 | Mn–Mn | 1.73 | 4.1 | 2.20 | 0.15 | 0.15 |
| 1300 | Mn–Mn | 1.73 | 27.1 | 2.25 | 0.98 | 0.98 |
| 300 | Mn–Fr | 4.42 | 8.6 | 5.30 | 6.00 | 6.00 |
| 550 | Mn–Fr | 4.42 | 6.2 | 5.35 | 6.00 | 6.00 |
| 800 | Mn–Fr | 4.58 | 5.1 | 5.45 | 6.02 | 6.02 |
| 1050 | Mn–Fr | 4.58 | 4.2 | 5.45 | 6.03 | 6.03 |

### Vibrational spectra

Each element's spectrum is the power of the Fourier transform of its velocities, in overlapping windows of 4 ps, with the frequencies corrected for the time step. For comparison the 360 harmonic modes of the same box were found at 0 K by finite displacements, up to 8.6 THz, and none is imaginary beyond 0.3i THz. The difference between the two is from expansion and anharmonic motion.

The spectrum of Cl in 1/THz, smoothed by a Gaussian of σ = 0.15 THz, up to 9.9 THz and without the empty rows:

| THz | Harmonic | 300 K | 550 K | 800 K | 1050 K | 1300 K |
| --- | --- | --- | --- | --- | --- | --- |
| 0.12 | 0.007 | 0.000 | 0.000 | 0.000 | 0.001 | 0.008 |
| 0.38 | 0.001 | 0.001 | 0.003 | 0.003 | 0.004 | 0.024 |
| 0.62 | 0.001 | 0.010 | 0.019 | 0.015 | 0.012 | 0.053 |
| 0.88 | 0.019 | 0.023 | 0.033 | 0.028 | 0.025 | 0.077 |
| 1.12 | 0.049 | 0.028 | 0.028 | 0.029 | 0.036 | 0.091 |
| 1.38 | 0.035 | 0.028 | 0.031 | 0.036 | 0.051 | 0.119 |
| 1.62 | 0.046 | 0.057 | 0.067 | 0.071 | 0.084 | 0.157 |
| 1.88 | 0.089 | 0.097 | 0.101 | 0.093 | 0.102 | 0.177 |
| 2.12 | 0.099 | 0.092 | 0.085 | 0.072 | 0.089 | 0.176 |
| 2.38 | 0.070 | 0.054 | 0.053 | 0.052 | 0.082 | 0.171 |
| 2.62 | 0.029 | 0.043 | 0.052 | 0.071 | 0.097 | 0.168 |
| 2.88 | 0.114 | 0.108 | 0.094 | 0.122 | 0.125 | 0.168 |
| 3.12 | 0.218 | 0.186 | 0.136 | 0.147 | 0.137 | 0.172 |
| 3.38 | 0.135 | 0.153 | 0.120 | 0.109 | 0.119 | 0.176 |
| 3.62 | 0.035 | 0.067 | 0.074 | 0.073 | 0.107 | 0.181 |
| 3.88 | 0.054 | 0.062 | 0.070 | 0.095 | 0.124 | 0.186 |
| 4.12 | 0.175 | 0.110 | 0.104 | 0.131 | 0.145 | 0.180 |
| 4.38 | 0.135 | 0.125 | 0.125 | 0.150 | 0.158 | 0.161 |
| 4.62 | 0.114 | 0.114 | 0.136 | 0.186 | 0.178 | 0.141 |
| 4.88 | 0.192 | 0.163 | 0.202 | 0.269 | 0.223 | 0.121 |
| 5.12 | 0.299 | 0.231 | 0.263 | 0.299 | 0.245 | 0.098 |
| 5.38 | 0.196 | 0.211 | 0.246 | 0.251 | 0.238 | 0.082 |
| 5.62 | 0.062 | 0.163 | 0.220 | 0.232 | 0.230 | 0.071 |
| 5.88 | 0.095 | 0.176 | 0.270 | 0.218 | 0.186 | 0.059 |
| 6.12 | 0.219 | 0.269 | 0.274 | 0.173 | 0.138 | 0.049 |
| 6.38 | 0.419 | 0.288 | 0.176 | 0.145 | 0.130 | 0.045 |
| 6.62 | 0.140 | 0.162 | 0.126 | 0.150 | 0.138 | 0.043 |
| 6.88 | 0.005 | 0.108 | 0.144 | 0.154 | 0.138 | 0.042 |
| 7.12 | 0.018 | 0.154 | 0.154 | 0.140 | 0.126 | 0.044 |
| 7.38 | 0.182 | 0.160 | 0.152 | 0.117 | 0.102 | 0.051 |
| 7.62 | 0.205 | 0.176 | 0.131 | 0.088 | 0.076 | 0.055 |
| 7.88 | 0.187 | 0.159 | 0.089 | 0.061 | 0.061 | 0.057 |
| 8.12 | 0.209 | 0.082 | 0.059 | 0.042 | 0.048 | 0.056 |
| 8.38 | 0.077 | 0.049 | 0.039 | 0.029 | 0.036 | 0.055 |
| 8.62 | 0.056 | 0.033 | 0.022 | 0.021 | 0.027 | 0.054 |
| 8.88 | 0.008 | 0.013 | 0.013 | 0.014 | 0.021 | 0.050 |
| 9.12 | 0.000 | 0.006 | 0.008 | 0.010 | 0.017 | 0.046 |
| 9.38 | 0.000 | 0.003 | 0.005 | 0.008 | 0.014 | 0.043 |
| 9.62 | 0.000 | 0.002 | 0.004 | 0.007 | 0.012 | 0.040 |
| 9.88 | 0.000 | 0.001 | 0.003 | 0.006 | 0.010 | 0.037 |

The spectrum of Mn in 1/THz, smoothed by a Gaussian of σ = 0.15 THz, up to 9.9 THz and without the empty rows:

| THz | Harmonic | 300 K | 550 K | 800 K | 1050 K | 1300 K |
| --- | --- | --- | --- | --- | --- | --- |
| 0.12 | 0.012 | 0.000 | 0.000 | 0.000 | 0.005 | 0.026 |
| 0.38 | 0.001 | 0.002 | 0.005 | 0.004 | 0.010 | 0.059 |
| 0.62 | 0.002 | 0.014 | 0.028 | 0.021 | 0.024 | 0.107 |
| 0.88 | 0.026 | 0.031 | 0.045 | 0.037 | 0.042 | 0.130 |
| 1.12 | 0.070 | 0.036 | 0.038 | 0.040 | 0.058 | 0.133 |
| 1.38 | 0.044 | 0.041 | 0.044 | 0.054 | 0.078 | 0.158 |
| 1.62 | 0.058 | 0.089 | 0.089 | 0.098 | 0.111 | 0.181 |
| 1.88 | 0.111 | 0.139 | 0.122 | 0.115 | 0.117 | 0.174 |
| 2.12 | 0.110 | 0.102 | 0.088 | 0.073 | 0.083 | 0.143 |
| 2.38 | 0.047 | 0.037 | 0.041 | 0.040 | 0.063 | 0.115 |
| 2.62 | 0.008 | 0.020 | 0.032 | 0.050 | 0.078 | 0.099 |
| 2.88 | 0.058 | 0.063 | 0.067 | 0.090 | 0.109 | 0.088 |
| 3.12 | 0.165 | 0.138 | 0.110 | 0.118 | 0.112 | 0.085 |
| 3.38 | 0.134 | 0.146 | 0.107 | 0.102 | 0.091 | 0.083 |
| 3.62 | 0.064 | 0.074 | 0.073 | 0.075 | 0.082 | 0.078 |
| 3.88 | 0.025 | 0.038 | 0.060 | 0.078 | 0.080 | 0.075 |
| 4.12 | 0.110 | 0.056 | 0.064 | 0.082 | 0.072 | 0.071 |
| 4.38 | 0.049 | 0.048 | 0.052 | 0.064 | 0.065 | 0.064 |
| 4.62 | 0.008 | 0.026 | 0.046 | 0.066 | 0.077 | 0.055 |
| 4.88 | 0.062 | 0.063 | 0.098 | 0.116 | 0.108 | 0.045 |
| 5.12 | 0.166 | 0.122 | 0.137 | 0.133 | 0.109 | 0.038 |
| 5.38 | 0.119 | 0.112 | 0.098 | 0.090 | 0.083 | 0.034 |
| 5.62 | 0.028 | 0.048 | 0.043 | 0.053 | 0.068 | 0.029 |
| 5.88 | 0.001 | 0.011 | 0.022 | 0.046 | 0.065 | 0.025 |
| 6.12 | 0.001 | 0.007 | 0.021 | 0.058 | 0.079 | 0.023 |
| 6.38 | 0.002 | 0.010 | 0.029 | 0.090 | 0.115 | 0.022 |
| 6.62 | 0.001 | 0.012 | 0.049 | 0.153 | 0.165 | 0.021 |
| 6.88 | 0.000 | 0.017 | 0.111 | 0.257 | 0.214 | 0.022 |
| 7.12 | 0.001 | 0.043 | 0.268 | 0.358 | 0.248 | 0.027 |
| 7.38 | 0.008 | 0.219 | 0.482 | 0.370 | 0.234 | 0.032 |
| 7.62 | 0.060 | 0.637 | 0.500 | 0.290 | 0.188 | 0.036 |
| 7.88 | 0.691 | 0.707 | 0.342 | 0.198 | 0.148 | 0.042 |
| 8.12 | 1.089 | 0.369 | 0.224 | 0.132 | 0.110 | 0.047 |
| 8.38 | 0.378 | 0.216 | 0.144 | 0.087 | 0.074 | 0.052 |
| 8.62 | 0.246 | 0.147 | 0.079 | 0.057 | 0.054 | 0.060 |
| 8.88 | 0.037 | 0.054 | 0.040 | 0.036 | 0.041 | 0.064 |
| 9.12 | 0.000 | 0.019 | 0.021 | 0.024 | 0.032 | 0.065 |
| 9.38 | 0.000 | 0.008 | 0.013 | 0.018 | 0.028 | 0.068 |
| 9.62 | 0.000 | 0.005 | 0.009 | 0.015 | 0.024 | 0.072 |
| 9.88 | 0.000 | 0.003 | 0.006 | 0.012 | 0.022 | 0.075 |

The spectrum of Fr in 1/THz, smoothed by a Gaussian of σ = 0.15 THz, up to 9.9 THz and without the empty rows:

| THz | Harmonic | 300 K | 550 K | 800 K | 1050 K | 1300 K |
| --- | --- | --- | --- | --- | --- | --- |
| 0.12 | 0.047 | 0.001 | 0.003 | 0.004 | 0.007 | 0.034 |
| 0.38 | 0.003 | 0.014 | 0.034 | 0.038 | 0.041 | 0.171 |
| 0.62 | 0.013 | 0.130 | 0.251 | 0.287 | 0.227 | 0.518 |
| 0.88 | 0.164 | 0.657 | 0.843 | 0.977 | 0.814 | 0.865 |
| 1.12 | 0.662 | 1.308 | 1.302 | 1.319 | 1.254 | 0.886 |
| 1.38 | 0.667 | 1.106 | 0.910 | 0.788 | 0.890 | 0.602 |
| 1.62 | 0.649 | 0.449 | 0.319 | 0.272 | 0.358 | 0.312 |
| 1.88 | 0.586 | 0.169 | 0.148 | 0.122 | 0.151 | 0.173 |
| 2.12 | 0.562 | 0.079 | 0.083 | 0.065 | 0.078 | 0.112 |
| 2.38 | 0.459 | 0.026 | 0.031 | 0.032 | 0.044 | 0.075 |
| 2.62 | 0.099 | 0.009 | 0.013 | 0.018 | 0.027 | 0.049 |
| 2.88 | 0.010 | 0.007 | 0.009 | 0.014 | 0.019 | 0.035 |
| 3.12 | 0.012 | 0.009 | 0.008 | 0.010 | 0.014 | 0.026 |
| 3.38 | 0.004 | 0.006 | 0.006 | 0.006 | 0.010 | 0.020 |
| 3.62 | 0.000 | 0.003 | 0.004 | 0.004 | 0.008 | 0.016 |
| 3.88 | 0.001 | 0.002 | 0.003 | 0.004 | 0.007 | 0.014 |
| 4.12 | 0.004 | 0.002 | 0.003 | 0.004 | 0.006 | 0.013 |
| 4.38 | 0.002 | 0.003 | 0.003 | 0.004 | 0.005 | 0.010 |
| 4.62 | 0.001 | 0.002 | 0.003 | 0.003 | 0.004 | 0.008 |
| 4.88 | 0.001 | 0.001 | 0.002 | 0.003 | 0.004 | 0.007 |
| 5.12 | 0.002 | 0.002 | 0.002 | 0.003 | 0.004 | 0.006 |
| 5.38 | 0.001 | 0.002 | 0.002 | 0.002 | 0.004 | 0.005 |
| 5.62 | 0.000 | 0.001 | 0.002 | 0.002 | 0.003 | 0.005 |
| 5.88 | 0.000 | 0.001 | 0.002 | 0.002 | 0.002 | 0.004 |
| 6.12 | 0.001 | 0.001 | 0.001 | 0.002 | 0.002 | 0.003 |
| 6.38 | 0.001 | 0.001 | 0.001 | 0.001 | 0.002 | 0.002 |
| 6.62 | 0.000 | 0.001 | 0.001 | 0.001 | 0.001 | 0.002 |
| 6.88 | 0.000 | 0.000 | 0.001 | 0.001 | 0.001 | 0.002 |
| 7.12 | 0.000 | 0.000 | 0.001 | 0.001 | 0.001 | 0.002 |
| 7.38 | 0.000 | 0.000 | 0.001 | 0.001 | 0.001 | 0.001 |
| 7.62 | 0.000 | 0.000 | 0.000 | 0.001 | 0.001 | 0.001 |
| 7.88 | 0.000 | 0.000 | 0.000 | 0.000 | 0.001 | 0.001 |
| 8.12 | 0.000 | 0.000 | 0.000 | 0.000 | 0.001 | 0.001 |
| 8.38 | 0.000 | 0.000 | 0.000 | 0.000 | 0.000 | 0.001 |
| 8.62 | 0.000 | 0.000 | 0.000 | 0.000 | 0.000 | 0.001 |

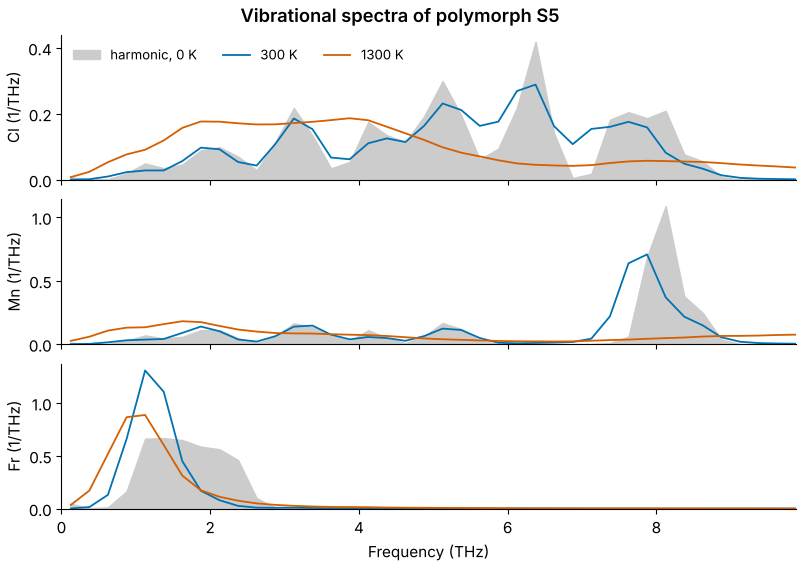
Each element's vibrational spectrum in polymorph S5, from its velocities at 300 and 1300 K, over the harmonic spectrum of the same box at 0 K (grey). Each curve has an area of 1.

Each element's mean frequency is the first moment of its spectrum before smoothing, from 0.2 THz to a quarter above the highest harmonic mode. Broad tails count in it, so it can rise while the peaks fall. The table has it in THz, with the error from the scatter between parts of the run, as a root mean square over the temperatures, and its change from the harmonic one.

| Element | Harmonic | 300 K | 550 K | 800 K | 1050 K | 1300 K |
| --- | --- | --- | --- | --- | --- | --- |
| Cl | 5.31 | 5.31 ± 0.02 (−0.1%) | 5.21 ± 0.02 (−2.0%) | 5.07 ± 0.02 (−4.7%) | 4.96 ± 0.02 (−6.6%) | 4.30 ± 0.02 (−19.1%) |
| Mn | 6.35 | 6.21 ± 0.08 (−2.1%) | 6.00 ± 0.08 (−5.6%) | 5.76 ± 0.08 (−9.3%) | 5.48 ± 0.08 (−13.7%) | 4.51 ± 0.08 (−28.9%) |
| Fr | 1.67 | 1.29 ± 0.01 (−22.9%) | 1.24 ± 0.01 (−25.8%) | 1.21 ± 0.01 (−27.2%) | 1.29 ± 0.01 (−22.8%) | 1.29 ± 0.01 (−22.7%) |
